# Simulated properties of SrMnAg2I8, polymorph S15

The nominal charges in SrMnAg2I8 are Sr +2, Mn +4, Ag +1 and I -1. A structure search gave the polymorphs and their orderings their names. “The learned potential” is the interatomic potential of that search. Our DFT code, like VASP, is a plane-wave DFT code. r²SCAN+EpsX is a hybrid whose share of exact exchange is set by the crystal's calculated ε∞. These logs supplement a report on the compound, whose other calculations supply the inputs that aren't derived here.

S15, an ordered state, as relaxed in r²SCAN+rVV10 with no U, in fractional coordinates:
P1; a 4.472, b 17.482, c 22.390, α 81.2, β 89.0, γ 89.9
Sr 0.310 0.272 0.621
Sr 0.803 0.960 0.635
Sr 0.337 0.238 0.119
Sr 0.836 0.929 0.135
Mn 0.782 0.514 0.626
Mn 0.286 0.711 0.627
Mn 0.822 0.484 0.117
Mn 0.302 0.683 0.129
Ag 0.852 0.157 0.815
Ag 0.574 0.125 0.944
Ag 0.473 0.365 0.934
Ag 0.247 0.799 0.784
Ag 0.012 0.125 0.309
Ag 0.493 0.074 0.445
Ag 0.580 0.412 0.450
Ag 0.091 0.785 0.303
I 0.296 0.956 0.742
I 0.805 0.145 0.693
I 0.731 0.584 0.876
I 0.310 0.085 0.561
I 0.800 0.368 0.695
I 0.305 0.471 0.549
I 0.974 0.437 0.861
I 0.821 0.276 0.512
I 0.289 0.565 0.700
I 0.804 0.664 0.556
I 0.392 0.728 0.898
I 0.351 0.241 0.851
I 0.789 0.759 0.708
I 0.305 0.860 0.563
I 0.016 0.024 0.901
I 0.735 0.876 0.900
I 0.330 0.924 0.243
I 0.831 0.114 0.194
I 0.920 0.518 0.365
I 0.353 0.057 0.061
I 0.828 0.337 0.189
I 0.339 0.438 0.042
I 0.204 0.374 0.354
I 0.848 0.249 0.007
I 0.324 0.531 0.193
I 0.829 0.637 0.054
I 0.417 0.681 0.389
I 0.475 0.208 0.352
I 0.816 0.725 0.207
I 0.331 0.832 0.064
I 0.967 0.990 0.403
I 0.699 0.825 0.400
Sr has 8 I at 3.26–3.72 Å; Mn has 6 I at 2.77–3.11 Å; Ag has 4 or 5 I at 2.74–3.30 Å; I–I contacts of 2.85–3.14 Å.
By those neighbours, the Sr polyhedra share edges and faces with one another and form chains; the Mn polyhedra share edges with one another and form chains; the Ag polyhedra share corners and edges with one another and form isolated groups and chains. All the bonds between cations and anions together form isolated groups and a three-dimensional network.

A calculation below may use another cell or other axes, or relax the structure again.

## Magnetism of SrMnAg2I8, polymorph S15

These runs look for the magnetic ground state. They fix a Hubbard U, try several fillings of the open shells, and go on to compare spin orders where there are any to compare.

Starting structure, polymorph S15, as r²SCAN+rVV10 relaxed it
atoms  volume (Å³ an atom)
48     36.029

Our DFT code, linear response in r²SCAN+U, polymorph S15, in a first state, with U in = Mn 4.0 eV, cell repeated 2×1×1
Crystal: 96 atoms, lattice volume = 3458.816 Å³
Mn (atom 0 and its equivalents): n₀ = 5.2063, χ₀ = -0.0627 eV⁻¹, χ = -0.0541 eV⁻¹, U = 2.530 eV
Mn (atom 1 and its equivalents): n₀ = 5.2068, χ₀ = -0.0636 eV⁻¹, χ = -0.0547 eV⁻¹, U = 2.567 eV
Mn (atom 2 and its equivalents): n₀ = 5.2032, χ₀ = -0.0616 eV⁻¹, χ = -0.0534 eV⁻¹, U = 2.500 eV
Mn (atom 3 and its equivalents): n₀ = 5.2064, χ₀ = -0.0627 eV⁻¹, χ = -0.0541 eV⁻¹, U = 2.539 eV

Our DFT code, linear response in r²SCAN+U, polymorph S15, in the lowest state of the search below, with U in = Mn 2.53 eV, cell repeated 2×1×1
Crystal: 96 atoms, lattice volume = 3458.816 Å³
Mn (atom 0 and its equivalents): n₀ = 5.2447, χ₀ = -0.0797 eV⁻¹, χ = -0.0654 eV⁻¹, U = 2.731 eV
Mn (atom 1 and its equivalents): n₀ = 5.2454, χ₀ = -0.0811 eV⁻¹, χ = -0.0662 eV⁻¹, U = 2.769 eV
Mn (atom 2 and its equivalents): n₀ = 5.2411, χ₀ = -0.0784 eV⁻¹, χ = -0.0647 eV⁻¹, U = 2.702 eV
Mn (atom 3 and its equivalents): n₀ = 5.2447, χ₀ = -0.0796 eV⁻¹, χ = -0.0654 eV⁻¹, U = 2.739 eV

U by element, polymorph S15. The U used comes from the state before the last search, as the mean over that element's sites, and the last column is how far it moves when recalculated in that search's lowest state
element  U used (eV)  from             change (eV)
Mn       2.53         linear response  0.21

Occupation-matrix control in r²SCAN+U, polymorph S15, Mn with 3 electrons: 12 of 12 starts converged, and the lowest 10 end within 1 meV an ion of each other
above lowest (eV an ion)  gap (eV)  moments (μB)
0.0000                    0.96      Mn |m| 4.60 to 4.62

Our DFT code, U-ramping in r²SCAN+U, polymorph S15 (some columns)
ramp step   1: up U = 0.0000 eV  F+E_penalty+E_count = -331601.43589239 eV  (n_scf = 28, accepted)
ramp step   2: up U = 0.2500 eV  F+E_penalty+E_count = -331601.27999890 eV  (n_scf = 11, accepted)
ramp step   3: up U = 0.5000 eV  F+E_penalty+E_count = -331601.12795467 eV  (n_scf = 11, accepted)
ramp step   4: up U = 1.0000 eV  F+E_penalty+E_count = -331600.83511622 eV  (n_scf = 12, accepted)
ramp step   5: up U = 1.5000 eV  F+E_penalty+E_count = -331600.55679315 eV  (n_scf = 12, accepted)
ramp step   6: up U = 2.2500 eV  F+E_penalty+E_count = -331600.16527444 eV  (n_scf = 12, accepted)
ramp step   7: up U = 2.5300 eV  F+E_penalty+E_count = -331600.02676124 eV  (n_scf = 11, accepted)

The routes to the ground state at that U, polymorph S15. Each is named for its start, which the run is free to leave. The fillings tried have the nominal charge's count of electrons, or one within an electron of it. Where none of them beat the state that the search began with, an element's lowest filling is that state's
route                          E (eV)         gap (eV)  moments (μB)
lowest of all                  -331600.02676  0.963     Mn +4.60,+4.60,+4.62,+4.61
each element's lowest filling  -331600.02675  0.964     Mn +4.60,+4.60,+4.62,+4.61
Our code's search              -331600.02676  0.963     Mn +4.60,+4.60,+4.62,+4.61
U-ramping                      -331600.02676  0.963     Mn +4.60,+4.60,+4.62,+4.61

The state that goes on, after relaxation of the cell and atoms in r²SCAN+U+D4, polymorph S15
state      atoms  volume (Å³ an atom)  space group  E (eV)         gap (eV)  moments (μB)
filling 1  48     36.698               P1           -331605.96362  0.99      Mn +4.62,+4.62,+4.64,+4.63

The primitive cell to which the supercells and wavevectors below refer, and its spins, polymorph S15
a =   4.5034   0.0012  -0.0054  (Å; length 4.503)
b =   0.0477  17.5628  -0.0430  (Å; length 17.563)
c =   0.3793   3.3995  22.2632  (Å; length 22.524)
element  fractional position   moment (μB)
Mn       0.7829 0.5129 0.6262  +4.62
Mn       0.2849 0.7108 0.6270  +4.62
Mn       0.8287 0.4843 0.1167  +4.64
Mn       0.3093 0.6843 0.1292  +4.63

Collinear spin orders in r²SCAN+U, polymorph S15: the lowest 14 of 28, each against parallel spins in its own supercell (rows of the matrix on the primitive cell)
supercell    spins     above parallel (meV a primitive cell)  gap (eV)
101/010/002  udddduuu  -0.204                                 1.02
101/010/002  udduduud  -0.193                                 1.02
101/010/002  uduududd  -0.189                                 1.02
110/020/001  udduduud  -0.155                                 1.03
100/010/001  uudd      -0.147                                 1.00
110/020/001  udddduuu  -0.056                                 1.03
110/020/001  ududdudu  -0.041                                 1.03
101/010/002  uududdud  0.035                                  1.02
101/010/002  uuuddddu  0.042                                  1.02
110/020/001  uudddduu  0.210                                  1.03
110/020/001  uuuddddu  0.219                                  1.03
110/020/001  uududdud  0.264                                  1.03
110/020/001  uuuudddd  0.315                                  1.03
100/010/002  uuduuudd  2.922                                  1.00

The order that is called the lowest from here on, polymorph S15
udddduuu in 101/010/002

Heisenberg fit, E = −Σ J s·s′ over pairs of unit spins within 13.5 Å, polymorph S15: 28 orders, rms energy 6.276 meV, rms miss of an order that is left out 0.160 meV
pair   distance (Å)  pairs a cell  J (meV)         error (meV)
Mn–Mn  4.13–4.26     4             1.523           0.044
Mn–Mn  4.50–4.50     4             -0.753          0.007
Mn–Mn  7.57–7.70     4             not determined
Mn–Mn  9.01–9.01     4             not determined
Mn–Mn  10.99–10.99   1             not determined
Mn–Mn  11.25–11.39   5             not determined
Mn–Mn  11.46–11.56   2             not determined
Mn–Mn  11.73–11.88   5             not determined
Mn–Mn  12.02–12.18   4             not determined
Mn–Mn  12.23–12.41   5             -0.001          0.007
Mn–Mn  12.86–13.01   4             not determined
Mn–Mn  13.06–13.23   2             not determined

Our DFT code, HSE06, polymorph S15, the lowest order, run in supercell 101/010/002
Crystal: 96 atoms, lattice volume = 3523.044 Å³
Magnetization: 0.0000 μB (796.0000 up, 796.0000 down)
Absolute magnetization: 39.6016 μB (∫|ρ↑−ρ↓|, with the PAW one-centre terms)
E sigma→0 (E₀):  -662257.894647 eV

Our DFT code, HSE06, polymorph S15, a rival (udduduud in 101/010/002), run in supercell 101/010/002
Crystal: 96 atoms, lattice volume = 3523.044 Å³
Magnetization: 0.0000 μB (796.0000 up, 796.0000 down)
Absolute magnetization: 39.6068 μB (∫|ρ↑−ρ↓|, with the PAW one-centre terms)
E sigma→0 (E₀):  -662257.894229 eV

That rival above the lowest order, polymorph S15. It is the closest among the orders that fit one supercell with the lowest, kept their moments before the hybrid and differ from it in the fitted pairs' alignments. The hybrid's difference is rounded to a hundredth of a meV
functional  meV a primitive cell
r²SCAN+U    0.011
HSE06       0.210

The lowest order after its own relaxation in r²SCAN+U+D4, polymorph S15. A supercell has its own k-mesh, so this energy doesn't compare with the primitive cell's
state         atoms  volume (Å³ an atom)  space group  E (eV)         gap (eV)  moments (μB)
lowest order  96     36.655               P1           -663212.16839  1.005     Mn +4.62,-4.62,-4.64,-4.63,-4.62,+4.62,+4.64,+4.63



Our DFT code, the lowest of the runs with spin–orbit coupling, polymorph S15. Fully relativistic potentials give this energy a zero of its own
Magnetization: |M| = 0.0000 μB,  M = (+0.0000, -0.0000, -0.0000) μB
E sigma→0 (E₀):  -662265.115616 eV
--- Hubbard shell moments (per corrected site; Tr N in electrons; μ in μ_B) ---
  shell 0 (Mn): Tr N=5.2380  μ_S=(-0.9699, +2.5448, +3.8827)  μ_L=(-0.0046, +0.0102, +0.0161)  μ=(-0.9745, +2.5550, +3.8988)
  shell 1 (Mn): Tr N=5.2386  μ_S=(+0.9692, -2.5432, -3.8803)  μ_L=(+0.0040, -0.0102, -0.0162)  μ=(+0.9732, -2.5534, -3.8965)
  shell 2 (Mn): Tr N=5.2344  μ_S=(+0.9708, -2.5473, -3.8864)  μ_L=(+0.0035, -0.0101, -0.0154)  μ=(+0.9743, -2.5573, -3.9019)
  shell 3 (Mn): Tr N=5.2373  μ_S=(+0.9698, -2.5448, -3.8829)  μ_L=(+0.0030, -0.0099, -0.0157)  μ=(+0.9728, -2.5548, -3.8986)
  shell 4 (Mn): Tr N=5.2380  μ_S=(+0.9699, -2.5448, -3.8827)  μ_L=(+0.0046, -0.0102, -0.0161)  μ=(+0.9745, -2.5550, -3.8988)
  (the other shells' lines are left out)

Our DFT code, high-frequency dielectric tensor by linear response in HSE06, polymorph S15, and the hybrid's share of exact exchange
  4.392   -0.003    0.037
 -0.003    6.552    0.140
  0.037    0.140    4.083
3 / trace = 3 / 15.027 = 0.2
Our DFT code warned that the k-mesh looks too coarse for this response.

On the structure relaxed in r2SCAN+EpsX+D4, polymorph S15 (96 atoms, P1, 36.375 Å³ an atom). The gaps are between the points of a coarse k-mesh, and so are upper limits
method and order                E (eV)         gap (eV)  net moment (μB)  moments (μB)
r2SCAN+EpsX+D4, lowest order    -663214.11347  2.323     0.0              Mn +4.61,-4.61,-4.63,-4.62,-4.61,+4.61,+4.63,+4.62
r2SCAN+EpsX+D4, parallel spins  -663214.10311  2.274     40.0             Mn +4.61,+4.62,+4.63,+4.62,+4.61,+4.62,+4.63,+4.62
HSE06+D4, lowest order          -662288.991    1.774     0.0              Mn +4.58,-4.58,-4.60,-4.59,-4.58,+4.58,+4.60,+4.59

The lowest order's own cell after that relaxation, and its moments over 0.3 μB, polymorph S15
a =   8.8898   0.0017  -0.0127  (Å; length 8.890)
b =  -0.0457 -17.5672  -0.0549  (Å; length 17.567)
c =   4.0754  -3.5238 -22.3771  (Å; length 23.017)
element  fractional position   moment (μB)
Mn       0.7061 0.4876 0.3744  +4.61
Mn       0.4603 0.2903 0.3713  -4.61
Mn       0.4734 0.5151 0.8833  -4.63
Mn       0.2204 0.3162 0.8704  -4.62
Mn       0.2061 0.4876 0.3744  -4.61
Mn       0.9603 0.2903 0.3713  +4.61
Mn       0.9734 0.5151 0.8833  +4.63
Mn       0.7204 0.3162 0.8704  +4.62

### Limits

An order is the lowest only among the collinear ones that were tried, and on the one state of the open shells that they started from. Any temperature is for classical spins with fitted couplings. For an open f shell that isn't half filled, those leave out the shell's large anisotropy, and the temperature is no prediction.

## Charges and bonding of SrMnAg2I8 in polymorph S15

It is one ordered structure, in space group P1.

Bader's analysis divides space at the surfaces across which the electron density has no gradient, so that each nucleus has a basin. The basins were found in the density of all electrons, rebuilt from the projector-augmented waves, with the weights of Yu and Trinkle in critic2. The smooth valence density was then added up in them, since a grid can't resolve the cusps at the nuclei.

The cell has 48 atoms, and these vectors in Å, which fix the axes x, y and z and all fractional coordinates: a₁ = (4.4717, -0.0006, -0.0003); a₂ = (0.0404, 17.4818, -0.0055); a₃ = (0.4000, 3.4308, 22.1217). The density is that of r²SCAN+rVV10 in VASP at 600 eV, on a 5×2×1 mesh of k-points, and is tabulated on a grid of 80×300×384 points. A Hubbard U − J of 1.8 eV on the d shell of Mn is added, as calculated in VASP for this composition, chosen within the range tried to match HSE06's moment, and the structure is kept as it was relaxed, without a U and with the relaxation's own spins. The spins are in the lowest collinear order that was found for a cell of 48 atoms, with opposed sublattices.

```
       N       E                     dE             d eps       ncg     rms          rms(c)
DAV:   1     0.675835215048E+04    0.67584E+04   -0.22655E+05  7830   0.175E+03
DAV:   2     0.239386624420E+03   -0.65190E+04   -0.62670E+04 10590   0.846E+02
DAV:   3    -0.102268153773E+04   -0.12621E+04   -0.11946E+04 13635   0.385E+02
DAV:   4    -0.122006370114E+04   -0.19738E+03   -0.18073E+03 12975   0.125E+02
DAV:   5    -0.126347153061E+04   -0.43408E+02   -0.39783E+02 13635   0.603E+01
DAV:   6    -0.127521841539E+04   -0.11747E+02   -0.11254E+02 13140   0.238E+01    0.580E+01
DAV:   7    -0.110087650240E+04    0.17434E+03   -0.44717E+02 11790   0.110E+02    0.419E+01
DAV:   8    -0.110050953125E+04    0.36697E+00   -0.13184E+02 12825   0.106E+02    0.326E+01
DAV:   9    -0.110273836820E+04   -0.22288E+01   -0.12785E+01 12315   0.171E+01    0.264E+01
DAV:  10    -0.110534794056E+04   -0.26096E+01   -0.54697E+00 12240   0.367E+01    0.156E+01
DAV:  11    -0.110498233180E+04    0.36561E+00   -0.85507E+00 12300   0.439E+01    0.942E+00
DAV:  12    -0.110546933930E+04   -0.48701E+00   -0.33614E+00 12060   0.136E+01    0.672E+00
DAV:  13    -0.110550421715E+04   -0.34878E-01   -0.38591E-01 13560   0.258E+00    0.665E+00
DAV:  14    -0.110551638813E+04   -0.12171E-01   -0.18789E-02 12270   0.697E-01    0.658E+00
DAV:  15    -0.110558827483E+04   -0.71887E-01   -0.25126E-01  9555   0.626E+00    0.463E+00
DAV:  16    -0.110576225603E+04   -0.17398E+00   -0.85091E-01 12120   0.679E+00    0.483E+00
DAV:  17    -0.110560756651E+04    0.15469E+00   -0.22165E-01 11190   0.639E+00    0.346E+00
DAV:  18    -0.110558897721E+04    0.18589E-01   -0.25238E-01 13170   0.234E+00    0.239E+00
DAV:  19    -0.110558503285E+04    0.39444E-02   -0.17040E-02 12735   0.113E+00    0.199E+00
DAV:  20    -0.110556765875E+04    0.17374E-01   -0.22795E-02 12195   0.231E+00    0.128E+00
DAV:  21    -0.110555875731E+04    0.89014E-02   -0.71726E-02 12375   0.285E+00    0.434E-01
DAV:  22    -0.110556010433E+04   -0.13470E-02   -0.22895E-02 11415   0.412E-01    0.504E-01
DAV:  23    -0.110555956459E+04    0.53974E-03   -0.32736E-03 12330   0.546E-01    0.468E-01
DAV:  24    -0.110555832652E+04    0.12381E-02   -0.23655E-03 11625   0.710E-01    0.211E-01
DAV:  25    -0.110555808629E+04    0.24023E-03   -0.27487E-03 12630   0.227E-01    0.133E-01
DAV:  26    -0.110555821114E+04   -0.12485E-03   -0.58279E-04 11850   0.192E-01    0.186E-01
DAV:  27    -0.110555821829E+04   -0.71458E-05   -0.25865E-04 11160   0.939E-02    0.227E-01
DAV:  28    -0.110555808405E+04    0.13423E-03   -0.50341E-04 11475   0.271E-01    0.688E-02
DAV:  29    -0.110555814751E+04   -0.63459E-04   -0.57055E-04 12150   0.123E-01    0.448E-02
DAV:  30    -0.110555815207E+04   -0.45609E-05   -0.15563E-05  4965   0.270E-02
   1 F= -.11055582E+04 E0= -.11055582E+04  d E =-.522297E-18  mag=    -0.0000
```

This is critic2's table, with the atoms in order of atomic number. Volumes are in bohr³, each of 0.14818 Å³. The last column has the valence electrons in each basin, and the columns cp, ncp and mult, which label the sites, aren't used. Nor are Pop and Lap, the sums of the whole density and its Laplacian, which the cusps spoil.

```
* Integrated atomic properties
# Integrable properties 1 to 4
# Id   cp   ncp   Name  Z   mult     Volume            Pop             Lap          electrons
  1    1    1      Mn   25  --   9.38743226E+01  2.29663757E+01 -9.32280325E-02  1.37897326E+01
  2    2    2      Mn   25  --   9.38157178E+01  2.42904139E+01 -6.15428372E-02  1.37937617E+01
  3    3    3      Mn   25  --   9.42643080E+01  2.60560054E+01 -1.48547755E-01  1.37850260E+01
  4    4    4      Mn   25  --   9.37802901E+01  2.36621472E+01 -3.30768951E-02  1.37891464E+01
  5    5    5      Sr   38  --   1.38154157E+02  3.51706827E+01 -1.00166202E-01  8.45875932E+00
  6    6    6      Sr   38  --   1.37883150E+02  3.98130384E+01  9.29051672E-01  8.46100371E+00
  7    7    7      Sr   38  --   1.38085538E+02  3.51364065E+01 -2.45810116E-03  8.45899293E+00
  8    8    8      Sr   38  --   1.38824296E+02  3.90275445E+01  8.41189392E-01  8.45828160E+00
  9    9    9      Ag   47  --   1.61614801E+02  4.87215947E+01 -1.34277060E+00  1.86683586E+01
  10   10   10     Ag   47  --   1.48695542E+02  4.50453147E+01 -6.81374519E-02  1.86343770E+01
  11   11   11     Ag   47  --   1.47038162E+02  4.50198242E+01 -4.29926928E-02  1.86082580E+01
  12   12   12     Ag   47  --   1.58430319E+02  4.61726163E+01 -1.28243538E-01  1.86539684E+01
  13   13   13     Ag   47  --   1.66989205E+02  4.50779565E+01  1.97090266E-01  1.86516795E+01
  14   14   14     Ag   47  --   1.67347453E+02  4.54502438E+01  2.58081589E-01  1.86530898E+01
  15   15   15     Ag   47  --   1.53497273E+02  4.49956777E+01  2.81615374E-03  1.86440379E+01
  16   16   16     Ag   47  --   1.52848799E+02  4.50429121E+01  1.51010218E-02  1.86479361E+01
  17   17   17     I    53  --   3.06949783E+02  5.34944716E+01  2.85248253E-01  7.60558484E+00
  18   18   18     I    53  --   3.02493455E+02  5.18984839E+01  9.74558224E-01  7.62961352E+00
  19   19   19     I    53  --   3.08242376E+02  5.12117476E+01 -1.67157820E-01  6.97885812E+00
  20   20   20     I    53  --   2.99492452E+02  5.18467737E+01 -4.88003559E-02  7.61476146E+00
  21   21   21     I    53  --   3.25867119E+02  5.20789359E+01 -2.50523198E-02  7.68265120E+00
  22   22   22     I    53  --   2.94627751E+02  5.20543047E+01 -3.68052117E-01  7.60012511E+00
  23   23   23     I    53  --   2.85577605E+02  5.16739034E+01  4.44662518E-01  7.13440056E+00
  24   24   24     I    53  --   3.10070567E+02  5.18921243E+01 -5.28247819E-01  7.62154867E+00
  25   25   25     I    53  --   3.09046070E+02  5.20267122E+01  1.58519188E-01  7.59829359E+00
  26   26   26     I    53  --   3.00934201E+02  5.20406309E+01 -5.13731822E-02  7.60110061E+00
  27   27   27     I    53  --   2.69078574E+02  5.14149782E+01  2.72488630E-01  7.07837555E+00
  28   28   28     I    53  --   2.74623284E+02  5.20730416E+01 -7.13545242E-02  7.33672487E+00
  29   29   29     I    53  --   2.78577698E+02  5.21268738E+01  1.09117791E-02  7.58139996E+00
  30   30   30     I    53  --   3.23230958E+02  5.20928311E+01 -3.80825211E-02  7.68305882E+00
  31   31   31     I    53  --   2.72453500E+02  5.18664320E+01 -2.00843264E-01  7.15402178E+00
  32   32   32     I    53  --   2.83013218E+02  5.13306236E+01 -1.12601344E-02  6.98396918E+00
  33   33   33     I    53  --   3.08423616E+02  5.18748778E+01 -2.16241127E-01  7.62094963E+00
  34   34   34     I    53  --   2.97245843E+02  5.18931180E+01 -1.25782470E+00  7.61547039E+00
  35   35   35     I    53  --   2.98521027E+02  5.14299042E+01 -2.45868743E-01  7.10103644E+00
  36   36   36     I    53  --   3.03085236E+02  5.21286141E+01 -9.52496938E-02  7.65912380E+00
  37   37   37     I    53  --   3.24028110E+02  5.22267185E+01  1.76517752E-01  7.69308655E+00
  38   38   38     I    53  --   3.03826985E+02  5.21732658E+01  1.24393586E-01  7.60958892E+00
  39   39   39     I    53  --   2.70059142E+02  5.18476120E+01  9.90655331E-02  6.97031810E+00
  40   40   40     I    53  --   2.81891189E+02  5.20216591E+01  7.05453299E-03  7.61070855E+00
  41   41   41     I    53  --   3.05872836E+02  5.21202164E+01  1.18386825E-01  7.60644796E+00
  42   42   42     I    53  --   3.03246854E+02  5.19587576E+01 -1.49078233E-01  7.60756457E+00
  43   43   43     I    53  --   2.93948187E+02  5.13995507E+01  1.52648865E-01  7.10123598E+00
  44   44   44     I    53  --   2.80941933E+02  5.18747847E+01  7.81936736E-02  7.25165059E+00
  45   45   45     I    53  --   2.95766202E+02  5.18316640E+01  2.88179654E-02  7.59350905E+00
  46   46   46     I    53  --   3.24102899E+02  5.18016438E+01 -9.71797987E-03  7.68756701E+00
  47   47   47     I    53  --   2.81125879E+02  5.16919710E+01  3.68966586E-01  7.25559025E+00
  48   48   48     I    53  --   2.69104182E+02  5.12337370E+01 -3.83953673E-02  6.97525196E+00
------------------------------------------------------------------------------------------------
  Sum                            1.16706121E+04  2.27227972E+03 -1.20412222E-11  4.75999997E+02
```

critic2 took 29.4 s, reading the grids included, with 16 threads (AMD EPYC).

The basins hold 476.000 of the cell's 476 valence electrons, and fill 1729.41 of its 1729.41 Å³. An atom's charge is the valence count that the calculation gives it, less the electrons N in its basin. Its radius is that of a sphere of the basin's volume.

The moments are sums of VASP's spin density in soft-edged spheres round the atoms, as large as can be without overlapping (radii Mn 1.25 Å). They miss the spin between the spheres, so they can lie below VASP's projected moments.

| Site | Atoms | Fractional position | Valence | N | Charge (e) | Volume (Å³) | Radius (Å) | Moment in a sphere (μB) |
| --- | --- | --- | --- | --- | --- | --- | --- | --- |
| Sr1 | 1 | 0.310 0.272 0.621 | 10 | 8.459 | +1.541 | 20.47 | 1.70 | 0.00 |
| Sr2 | 1 | 0.803 0.960 0.635 | 10 | 8.461 | +1.539 | 20.43 | 1.70 | 0.00 |
| Sr3 | 1 | 0.337 0.238 0.119 | 10 | 8.459 | +1.541 | 20.46 | 1.70 | 0.00 |
| Sr4 | 1 | 0.836 0.929 0.135 | 10 | 8.458 | +1.542 | 20.57 | 1.70 | 0.00 |
| Mn1 | 1 | 0.782 0.514 0.626 | 15 | 13.790 | +1.210 | 13.91 | 1.49 | +4.59 |
| Mn2 | 1 | 0.286 0.711 0.627 | 15 | 13.794 | +1.206 | 13.90 | 1.49 | +4.59 |
| Mn3 | 1 | 0.822 0.484 0.117 | 15 | 13.785 | +1.215 | 13.97 | 1.49 | -4.60 |
| Mn4 | 1 | 0.302 0.683 0.129 | 15 | 13.789 | +1.211 | 13.90 | 1.49 | -4.59 |
| Ag1 | 1 | 0.852 0.157 0.815 | 19 | 18.668 | +0.332 | 23.95 | 1.79 | 0.00 |
| Ag2 | 1 | 0.574 0.125 0.944 | 19 | 18.634 | +0.366 | 22.03 | 1.74 | 0.00 |
| Ag3 | 1 | 0.473 0.365 0.934 | 19 | 18.608 | +0.392 | 21.79 | 1.73 | 0.00 |
| Ag4 | 1 | 0.247 0.799 0.784 | 19 | 18.654 | +0.346 | 23.48 | 1.78 | +0.01 |
| Ag5 | 1 | 0.012 0.125 0.309 | 19 | 18.652 | +0.348 | 24.75 | 1.81 | 0.00 |
| Ag6 | 1 | 0.493 0.074 0.445 | 19 | 18.653 | +0.347 | 24.80 | 1.81 | 0.00 |
| Ag7 | 1 | 0.580 0.412 0.450 | 19 | 18.644 | +0.356 | 22.75 | 1.76 | 0.00 |
| Ag8 | 1 | 0.091 0.785 0.303 | 19 | 18.648 | +0.352 | 22.65 | 1.76 | 0.00 |
| I1 | 1 | 0.296 0.956 0.742 | 7 | 7.606 | -0.606 | 45.49 | 2.21 | 0.00 |
| I2 | 1 | 0.805 0.145 0.693 | 7 | 7.630 | -0.630 | 44.82 | 2.20 | 0.00 |
| I3 | 1 | 0.731 0.584 0.876 | 7 | 6.979 | +0.021 | 45.68 | 2.22 | 0.00 |
| I4 | 1 | 0.310 0.085 0.561 | 7 | 7.615 | -0.615 | 44.38 | 2.20 | 0.00 |
| I5 | 1 | 0.800 0.368 0.695 | 7 | 7.683 | -0.683 | 48.29 | 2.26 | +0.02 |
| I6 | 1 | 0.305 0.471 0.549 | 7 | 7.600 | -0.600 | 43.66 | 2.18 | +0.03 |
| I7 | 1 | 0.974 0.437 0.861 | 7 | 7.134 | -0.134 | 42.32 | 2.16 | 0.00 |
| I8 | 1 | 0.821 0.276 0.512 | 7 | 7.622 | -0.622 | 45.95 | 2.22 | 0.00 |
| I9 | 1 | 0.289 0.565 0.700 | 7 | 7.598 | -0.598 | 45.80 | 2.22 | +0.05 |
| I10 | 1 | 0.804 0.664 0.556 | 7 | 7.601 | -0.601 | 44.59 | 2.20 | +0.05 |
| I11 | 1 | 0.393 0.728 0.898 | 7 | 7.078 | -0.078 | 39.87 | 2.12 | 0.00 |
| I12 | 1 | 0.351 0.241 0.851 | 7 | 7.337 | -0.337 | 40.69 | 2.13 | 0.00 |
| I13 | 1 | 0.789 0.759 0.708 | 7 | 7.581 | -0.581 | 41.28 | 2.14 | +0.03 |
| I14 | 1 | 0.305 0.860 0.563 | 7 | 7.683 | -0.683 | 47.90 | 2.25 | +0.01 |
| I15 | 1 | 0.016 0.024 0.901 | 7 | 7.154 | -0.154 | 40.37 | 2.13 | 0.00 |
| I16 | 1 | 0.735 0.876 0.900 | 7 | 6.984 | +0.016 | 41.94 | 2.16 | 0.00 |
| I17 | 1 | 0.330 0.924 0.243 | 7 | 7.621 | -0.621 | 45.70 | 2.22 | 0.00 |
| I18 | 1 | 0.831 0.114 0.194 | 7 | 7.615 | -0.615 | 44.05 | 2.19 | 0.00 |
| I19 | 1 | 0.920 0.518 0.365 | 7 | 7.101 | -0.101 | 44.24 | 2.19 | 0.00 |
| I20 | 1 | 0.353 0.057 0.061 | 7 | 7.659 | -0.659 | 44.91 | 2.21 | 0.00 |
| I21 | 1 | 0.828 0.337 0.189 | 7 | 7.693 | -0.693 | 48.02 | 2.25 | -0.02 |
| I22 | 1 | 0.339 0.438 0.042 | 7 | 7.610 | -0.610 | 45.02 | 2.21 | -0.03 |
| I23 | 1 | 0.204 0.374 0.354 | 7 | 6.970 | +0.030 | 40.02 | 2.12 | 0.00 |
| I24 | 1 | 0.848 0.249 0.007 | 7 | 7.611 | -0.611 | 41.77 | 2.15 | 0.00 |
| I25 | 1 | 0.324 0.531 0.193 | 7 | 7.606 | -0.606 | 45.33 | 2.21 | -0.05 |
| I26 | 1 | 0.829 0.637 0.054 | 7 | 7.608 | -0.608 | 44.94 | 2.21 | -0.05 |
| I27 | 1 | 0.417 0.681 0.389 | 7 | 7.101 | -0.101 | 43.56 | 2.18 | 0.00 |
| I28 | 1 | 0.475 0.208 0.352 | 7 | 7.252 | -0.252 | 41.63 | 2.15 | 0.00 |
| I29 | 1 | 0.816 0.725 0.207 | 7 | 7.593 | -0.593 | 43.83 | 2.19 | -0.03 |
| I30 | 1 | 0.331 0.832 0.064 | 7 | 7.688 | -0.688 | 48.03 | 2.25 | -0.01 |
| I31 | 1 | 0.967 0.990 0.403 | 7 | 7.256 | -0.256 | 41.66 | 2.15 | 0.00 |
| I32 | 1 | 0.699 0.825 0.400 | 7 | 6.975 | +0.025 | 39.88 | 2.12 | 0.00 |

For an error bar the charges were found again in r²SCAN+U with lighter settings: 500 eV, a 2×1×1 mesh, a grid of 64×240×320 points and no rVV10.

```
* Integrated atomic properties
# Integrable properties 1 to 4
# Id   cp   ncp   Name  Z   mult     Volume            Pop             Lap          electrons
  1    1    1      Mn   25  --   9.32906397E+01  2.29879561E+01 -9.23338805E-03  1.37756141E+01
  2    2    2      Mn   25  --   9.32354689E+01  2.28148304E+01  3.16156980E-02  1.37789393E+01
  3    3    3      Mn   25  --   9.36306210E+01  2.28032930E+01 -1.73890385E-01  1.37701278E+01
  4    4    4      Mn   25  --   9.31787494E+01  2.29341477E+01 -6.40154211E-01  1.37746385E+01
  5    5    5      Sr   38  --   1.38034265E+02  3.52241137E+01  2.13842069E-01  8.45278048E+00
  6    6    6      Sr   38  --   1.37780236E+02  3.48481859E+01 -6.13590879E-01  8.45510522E+00
  7    7    7      Sr   38  --   1.37994031E+02  3.52449554E+01  2.61506913E-01  8.45321222E+00
  8    8    8      Sr   38  --   1.38700870E+02  3.49487166E+01  2.22185111E-01  8.45235689E+00
  9    9    9      Ag   47  --   1.61701780E+02  4.49379382E+01 -8.06121890E-01  1.86576020E+01
  10   10   10     Ag   47  --   1.49045939E+02  4.98907338E+01 -5.27142308E-01  1.86318870E+01
  11   11   11     Ag   47  --   1.46859045E+02  4.48937780E+01 -3.11100179E-01  1.86000203E+01
  12   12   12     Ag   47  --   1.58600901E+02  4.94178485E+01 -6.59931285E-01  1.86482466E+01
  13   13   13     Ag   47  --   1.67126757E+02  5.11108548E+01  1.87986375E+00  1.86423841E+01
  14   14   14     Ag   47  --   1.67462810E+02  4.47427123E+01  5.23278583E-01  1.86437814E+01
  15   15   15     Ag   47  --   1.53968981E+02  4.86581033E+01  1.17158032E-02  1.86426905E+01
  16   16   16     Ag   47  --   1.53252412E+02  4.51540338E+01 -2.83395800E-02  1.86460825E+01
  17   17   17     I    53  --   3.06874334E+02  5.14423268E+01  9.31425912E-01  7.60608020E+00
  18   18   18     I    53  --   3.02330724E+02  5.23294984E+01  1.44796390E+00  7.63174186E+00
  19   19   19     I    53  --   3.07872320E+02  5.13061985E+01 -3.26219242E+00  6.97240080E+00
  20   20   20     I    53  --   2.99329773E+02  5.13477277E+01 -6.38917033E-01  7.61678588E+00
  21   21   21     I    53  --   3.25892782E+02  5.16288846E+01 -9.11406091E-01  7.68289306E+00
  22   22   22     I    53  --   2.94837282E+02  5.16642363E+01 -1.48082273E-01  7.60805305E+00
  23   23   23     I    53  --   2.85574450E+02  5.13590655E+01  4.42769912E-01  7.13913898E+00
  24   24   24     I    53  --   3.09988576E+02  5.23483042E+01  1.14942692E+00  7.62361827E+00
  25   25   25     I    53  --   3.09336278E+02  5.15683585E+01 -1.71889623E-01  7.60328137E+00
  26   26   26     I    53  --   3.01271239E+02  5.16727434E+01 -2.72634052E-02  7.60799858E+00
  27   27   27     I    53  --   2.69274185E+02  5.14144759E+01  1.76430594E-01  7.08652406E+00
  28   28   28     I    53  --   2.75172282E+02  5.14645858E+01 -6.32882494E-02  7.35856384E+00
  29   29   29     I    53  --   2.79026912E+02  5.16251726E+01  7.87992994E-01  7.59633058E+00
  30   30   30     I    53  --   3.23131496E+02  5.13084555E+01  2.93973128E-01  7.68265691E+00
  31   31   31     I    53  --   2.72197940E+02  5.73967319E+01  1.97893427E-01  7.15667428E+00
  32   32   32     I    53  --   2.82897860E+02  6.27536746E+01 -2.02821706E-01  6.97874984E+00
  33   33   33     I    53  --   3.08343907E+02  5.38270562E+01  5.56064192E-01  7.62293448E+00
  34   34   34     I    53  --   2.97094948E+02  5.22387731E+01 -1.63558270E+00  7.61759195E+00
  35   35   35     I    53  --   2.98467796E+02  5.11076596E+01  9.77507164E-01  7.10404342E+00
  36   36   36     I    53  --   3.03001117E+02  5.12434128E+01  6.79978202E-01  7.66017154E+00
  37   37   37     I    53  --   3.23962021E+02  5.26810989E+01 -6.84003147E-01  7.69420021E+00
  38   38   38     I    53  --   3.04119891E+02  5.17388041E+01 -7.51441000E-01  7.61641834E+00
  39   39   39     I    53  --   2.69828002E+02  5.25610608E+01  2.80172154E-01  6.96525685E+00
  40   40   40     I    53  --   2.81950956E+02  5.14004503E+01  1.32351131E+00  7.61606059E+00
  41   41   41     I    53  --   3.06080689E+02  5.16788841E+01  1.82373596E-01  7.61186348E+00
  42   42   42     I    53  --   3.03496036E+02  6.61788827E+01  3.17631976E+00  7.61377171E+00
  43   43   43     I    53  --   2.93882379E+02  5.04268548E+01 -3.43876684E-03  7.10406449E+00
  44   44   44     I    53  --   2.81170413E+02  5.12704908E+01 -8.28677126E-01  7.26581080E+00
  45   45   45     I    53  --   2.96037765E+02  5.22122411E+01 -1.06360856E+00  7.60232884E+00
  46   46   46     I    53  --   3.24022981E+02  5.12627712E+01 -1.13403887E+00  7.68827731E+00
  47   47   47     I    53  --   2.81394161E+02  5.24523853E+01 -3.75070699E-01  7.27018037E+00
  48   48   48     I    53  --   2.68887062E+02  5.66406144E+01 -7.65853199E-02  6.97006856E+00
------------------------------------------------------------------------------------------------
  Sum                            1.16706121E+04  2.30216408E+03 -8.57403037E-12  4.76000003E+02
```

critic2 took 14.9 s, reading the grids included, with 16 threads (Intel(R) Xeon(R) Processor).

The error bar is the size of the change in each element's mean. It covers the settings, but neither the functional nor the choice of how to divide space.

| Element | First run (e) | Lighter settings (e) | ± |
| --- | --- | --- | --- |
| Sr | +1.541 | +1.547 | 0.006 |
| Mn | +1.211 | +1.225 | 0.015 |
| Ag | +0.355 | +0.361 | 0.006 |
| I | -0.433 | -0.437 | 0.004 |

Hirshfeld's rule divides space otherwise. It shares the density at each point among the atoms in proportion to their free, neutral densities, and usually gives smaller charges. Here it was applied to the smooth valence density of the first run.

```
* Integrated atomic properties
# Integrable properties 1 to 4
# Id   cp   ncp   Name  Z   mult     Volume            Pop             Lap          electrons
  1    1    1      Mn   25  --   1.68161341E+02  2.40054882E+01  1.16515187E+00  1.47804120E+01
  2    2    2      Mn   25  --   1.66218319E+02  2.53260452E+01  1.15900662E+00  1.47805322E+01
  3    3    3      Mn   25  --   1.70098115E+02  2.70973076E+01  1.16778794E+00  1.47786533E+01
  4    4    4      Mn   25  --   1.68147370E+02  2.47035550E+01  1.16880448E+00  1.47817082E+01
  5    5    5      Sr   38  --   2.75257610E+02  3.65376576E+01  2.36036991E+00  9.77118999E+00
  6    6    6      Sr   38  --   2.74023106E+02  4.11819622E+01  2.36723005E+00  9.77503172E+00
  7    7    7      Sr   38  --   2.71442661E+02  3.65034478E+01  2.36283125E+00  9.77170085E+00
  8    8    8      Sr   38  --   2.79324838E+02  4.03897271E+01  2.35150094E+00  9.76603233E+00
  9    9    9      Ag   47  --   1.83725946E+02  4.89341792E+01 -2.93004431E-01  1.88568557E+01
  10   10   10     Ag   47  --   1.69788214E+02  4.52792053E+01 -2.01056585E-01  1.88462453E+01
  11   11   11     Ag   47  --   1.73354159E+02  4.52771365E+01 -1.57566348E-01  1.88434208E+01
  12   12   12     Ag   47  --   1.80545692E+02  4.63951436E+01 -3.05232961E-01  1.88517065E+01
  13   13   13     Ag   47  --   1.89530923E+02  4.52932735E+01 -2.75901529E-01  1.88435445E+01
  14   14   14     Ag   47  --   1.90233661E+02  4.56660322E+01 -2.80247178E-01  1.88452846E+01
  15   15   15     Ag   47  --   1.77287079E+02  4.52330036E+01 -2.66384397E-01  1.88565956E+01
  16   16   16     Ag   47  --   1.75951098E+02  4.52773017E+01 -2.78098802E-01  1.88573014E+01
  17   17   17     I    53  --   2.63939506E+02  5.30340435E+01 -5.50375995E-01  7.16971852E+00
  18   18   18     I    53  --   2.50567939E+02  5.13752357E+01 -7.00298181E-01  7.13203413E+00
  19   19   19     I    53  --   3.03533013E+02  5.12532010E+01  8.58009815E-03  7.02050305E+00
  20   20   20     I    53  --   2.49375073E+02  5.13330395E+01 -6.71791167E-01  7.12701209E+00
  21   21   21     I    53  --   2.73706405E+02  5.15106120E+01 -7.99035147E-01  7.14052377E+00
  22   22   22     I    53  --   2.51735866E+02  5.15495597E+01 -5.55789770E-01  7.11997066E+00
  23   23   23     I    53  --   2.76269895E+02  5.15486099E+01  5.83072632E-02  7.01852844E+00
  24   24   24     I    53  --   2.64876044E+02  5.14265581E+01 -5.72028905E-01  7.17969975E+00
  25   25   25     I    53  --   2.72965231E+02  5.15042507E+01 -5.85011152E-01  7.09985924E+00
  26   26   26     I    53  --   2.65633799E+02  5.15122251E+01 -5.87356141E-01  7.09776000E+00
  27   27   27     I    53  --   2.65694068E+02  5.13047540E+01  6.18124895E-02  6.97596043E+00
  28   28   28     I    53  --   2.51184712E+02  5.18436931E+01  1.38916393E-01  7.12750891E+00
  29   29   29     I    53  --   2.38654218E+02  5.16400645E+01 -4.80326200E-01  7.11922870E+00
  30   30   30     I    53  --   2.70720406E+02  5.15273222E+01 -7.96477488E-01  7.14341089E+00
  31   31   31     I    53  --   2.57759351E+02  5.17158330E+01  8.43316327E-02  7.01623882E+00
  32   32   32     I    53  --   2.77101037E+02  5.13487245E+01 -2.18976859E-02  7.00309011E+00
  33   33   33     I    53  --   2.63458376E+02  5.14080485E+01 -5.72384766E-01  7.17812851E+00
  34   34   34     I    53  --   2.47750681E+02  5.13787683E+01 -6.73199267E-01  7.12733302E+00
  35   35   35     I    53  --   2.90008859E+02  5.13398796E+01  1.77308134E-02  7.01711030E+00
  36   36   36     I    53  --   2.49553634E+02  5.15956739E+01 -7.59908698E-01  7.15040000E+00
  37   37   37     I    53  --   2.71389343E+02  5.16583031E+01 -8.06693009E-01  7.15024377E+00
  38   38   38     I    53  --   2.59457827E+02  5.16653105E+01 -5.86653938E-01  7.12450448E+00
  39   39   39     I    53  --   2.67878364E+02  5.18396144E+01  8.73909091E-02  6.96809231E+00
  40   40   40     I    53  --   2.38787910E+02  5.15397297E+01 -5.66735465E-01  7.15326661E+00
  41   41   41     I    53  --   2.70064596E+02  5.16026892E+01 -5.84735653E-01  7.11256611E+00
  42   42   42     I    53  --   2.66871465E+02  5.14383395E+01 -5.91466725E-01  7.11075479E+00
  43   43   43     I    53  --   2.85772075E+02  5.13096118E+01  2.03255122E-02  7.01753109E+00
  44   44   44     I    53  --   2.61140187E+02  5.16808768E+01  9.93655635E-02  7.07366411E+00
  45   45   45     I    53  --   2.52991790E+02  5.13383270E+01 -5.29392635E-01  7.12433479E+00
  46   46   46     I    53  --   2.71277214E+02  5.12341063E+01 -8.02189100E-01  7.14616121E+00
  47   47   47     I    53  --   2.60861785E+02  5.14963852E+01  9.42094447E-02  7.07582636E+00
  48   48   48     I    53  --   2.66541259E+02  5.12258611E+01  7.75861411E-02  6.97281747E+00
------------------------------------------------------------------------------------------------
  Sum                            1.16706121E+04  2.27227972E+03  6.98801988E-11  4.75999997E+02
```

critic2 took 34.1 s, reading the grids included, with 16 threads (AMD EPYC).

| Element | Valence | Mean N | Hirshfeld charge (e) | Bader charge (e) |
| --- | --- | --- | --- | --- |
| Sr | 10 | 9.771 | +0.229 | +1.541 |
| Mn | 15 | 14.780 | +0.220 | +1.211 |
| Ag | 19 | 18.850 | +0.150 | +0.355 |
| I | 7 | 7.094 | -0.094 | -0.433 |

The nominal charges are oxidation states that were assumed with the composition, and not calculated, so they need not be this structure's. Against them the mean Bader charges are Sr +1.54 for +2 (77%), Mn +1.21 for +4 (30%), Ag +0.35 for +1 (35%) and I -0.43 for -1 (43%).

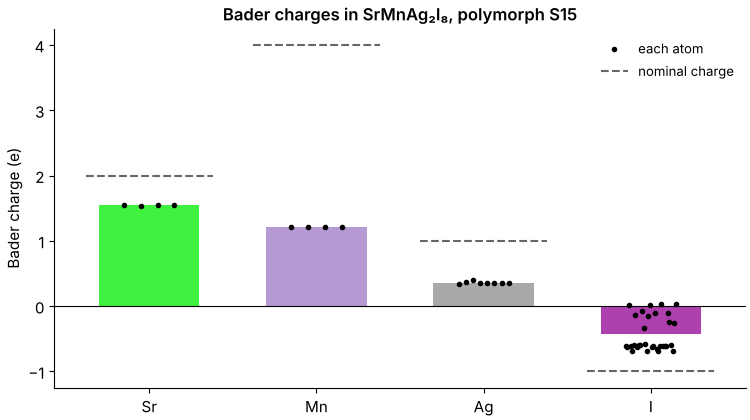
The Bader charge of each atom (dots) and each element's mean (bars), with the assumed nominal charges (dashed).

Neighbours are pairs with no third atom in the sphere that they span, and within 1.2 times either atom's nearest distance, with each distance scaled by the two covalent radii. A contact with under a fifth of the density of the densest one between the same elements is left out, as is one whose line dips twice. Along each pair's straight line the density of all electrons was interpolated, and its least value found. That lies close to the bond critical point of an unbent bond. It is low where closed shells touch, and higher where electrons are shared. Its place divides the distance into two radii.

| Pair | Distance (Å) | In the cell | Least density (e/Å³) | First radius (Å) | Second radius (Å) |
| --- | --- | --- | --- | --- | --- |
| I3–I7 | 2.851 | 1 | 0.395 | 1.40 | 1.45 |
| I27–I32 | 2.870 | 1 | 0.388 | 1.46 | 1.41 |
| I19–I23 | 2.872 | 1 | 0.387 | 1.46 | 1.41 |
| I15–I16 | 2.892 | 1 | 0.365 | 1.47 | 1.42 |
| I11–I16 | 3.007 | 1 | 0.299 | 1.56 | 1.44 |
| I11–I3 | 3.036 | 1 | 0.281 | 1.58 | 1.46 |
| I23–I28 | 3.138 | 1 | 0.235 | 1.51 | 1.63 |
| I31–I32 | 3.141 | 1 | 0.233 | 1.63 | 1.51 |
| Ag6–I4 | 2.744 | 1 | 0.357 | 1.29 | 1.45 |
| Ag5–I18 | 2.745 | 1 | 0.357 | 1.29 | 1.45 |
| Ag4–I11 | 2.751 | 1 | 0.357 | 1.27 | 1.49 |
| Ag4–I1 | 2.771 | 1 | 0.342 | 1.27 | 1.50 |
| Ag1–I2 | 2.774 | 1 | 0.337 | 1.28 | 1.50 |
| Ag8–I17 | 2.791 | 1 | 0.328 | 1.28 | 1.51 |
| Ag7–I8 | 2.793 | 1 | 0.326 | 1.28 | 1.51 |
| Ag5–I28 | 2.797 | 1 | 0.327 | 1.29 | 1.51 |
| Ag6–I31 | 2.800 | 1 | 0.325 | 1.29 | 1.51 |
| Ag8–I29 | 2.820 | 1 | 0.304 | 1.33 | 1.49 |
| Ag7–I6 | 2.845 | 1 | 0.290 | 1.34 | 1.51 |
| Ag4–I13 | 2.849 | 1 | 0.287 | 1.34 | 1.51 |
| Ag1–I12 | 2.852 | 1 | 0.292 | 1.31 | 1.54 |
| Ag8–I27 | 2.861 | 1 | 0.290 | 1.32 | 1.54 |
| Ag1–I12 | 2.868 | 1 | 0.284 | 1.32 | 1.55 |
| Ag7–I19 | 2.870 | 1 | 0.285 | 1.32 | 1.55 |
| Ag2–I20 | 2.871 | 1 | 0.279 | 1.32 | 1.55 |
| Ag2–I12 | 2.874 | 1 | 0.285 | 1.32 | 1.55 |
| Ag1–I15 | 2.882 | 1 | 0.275 | 1.35 | 1.53 |
| Ag2–I15 | 2.891 | 1 | 0.275 | 1.33 | 1.56 |
| Ag6–I28 | 2.898 | 1 | 0.267 | 1.33 | 1.56 |
| Ag5–I31 | 2.909 | 1 | 0.262 | 1.34 | 1.57 |
| Ag7–I23 | 2.909 | 1 | 0.266 | 1.34 | 1.57 |
| Ag3–I7 | 2.924 | 1 | 0.259 | 1.35 | 1.58 |
| Ag8–I32 | 2.932 | 1 | 0.255 | 1.35 | 1.58 |
| Ag3–I24 | 2.951 | 1 | 0.242 | 1.36 | 1.59 |
| Ag3–I22 | 2.955 | 1 | 0.237 | 1.36 | 1.60 |
| Ag3–I7 | 2.958 | 1 | 0.241 | 1.36 | 1.60 |
| Ag6–I31 | 3.010 | 1 | 0.215 | 1.41 | 1.60 |
| Ag5–I28 | 3.019 | 1 | 0.211 | 1.42 | 1.60 |
| Ag2–I24 | 3.035 | 1 | 0.207 | 1.40 | 1.64 |
| Ag4–I13 | 3.087 | 1 | 0.183 | 1.45 | 1.64 |
| Ag3–I12 | 3.109 | 1 | 0.180 | 1.43 | 1.68 |
| Ag2–I15 | 3.297 | 1 | 0.124 | 1.55 | 1.75 |
| Mn1–I5 | 2.765 | 1 | 0.303 | 1.16 | 1.60 |
| Mn2–I14 | 2.768 | 1 | 0.302 | 1.16 | 1.61 |
| Mn4–I30 | 2.783 | 1 | 0.293 | 1.17 | 1.61 |
| Mn3–I21 | 2.803 | 1 | 0.282 | 1.18 | 1.63 |
| Mn2–I9 | 2.807 | 1 | 0.282 | 1.18 | 1.63 |
| Mn4–I25 | 2.815 | 1 | 0.277 | 1.18 | 1.63 |
| Mn3–I26 | 2.839 | 1 | 0.265 | 1.19 | 1.65 |
| Mn1–I10 | 2.842 | 1 | 0.263 | 1.19 | 1.65 |
| Mn2–I10 | 2.905 | 1 | 0.234 | 1.22 | 1.68 |
| Mn4–I26 | 2.924 | 1 | 0.226 | 1.23 | 1.70 |
| Mn4–I29 | 2.932 | 1 | 0.222 | 1.23 | 1.70 |
| Mn1–I6 | 2.939 | 1 | 0.219 | 1.23 | 1.70 |
| Mn3–I22 | 2.949 | 1 | 0.214 | 1.24 | 1.71 |
| Mn1–I9 | 2.951 | 1 | 0.215 | 1.24 | 1.71 |
| Mn3–I25 | 2.973 | 1 | 0.207 | 1.25 | 1.72 |
| Mn2–I10 | 2.982 | 1 | 0.203 | 1.25 | 1.73 |
| Mn3–I22 | 3.013 | 1 | 0.189 | 1.27 | 1.75 |
| Mn2–I13 | 3.032 | 1 | 0.182 | 1.27 | 1.76 |
| Mn3–I25 | 3.034 | 1 | 0.185 | 1.27 | 1.76 |
| Mn1–I6 | 3.049 | 1 | 0.174 | 1.28 | 1.77 |
| Mn1–I9 | 3.049 | 1 | 0.181 | 1.28 | 1.77 |
| Mn4–I26 | 3.058 | 1 | 0.178 | 1.28 | 1.77 |
| Mn4–I29 | 3.072 | 1 | 0.166 | 1.32 | 1.75 |
| Mn2–I13 | 3.105 | 1 | 0.155 | 1.34 | 1.77 |
| Ag1–Ag2 | 3.098 | 1 | 0.138 | 1.55 | 1.55 |
| Sr2–I1 | 3.260 | 1 | 0.143 | 1.47 | 1.79 |
| Sr4–I17 | 3.272 | 1 | 0.138 | 1.47 | 1.80 |
| Sr2–I1 | 3.277 | 1 | 0.140 | 1.47 | 1.80 |
| Sr1–I8 | 3.289 | 1 | 0.133 | 1.48 | 1.81 |
| Sr4–I17 | 3.292 | 1 | 0.135 | 1.48 | 1.81 |
| Sr1–I8 | 3.294 | 1 | 0.135 | 1.48 | 1.81 |
| Sr4–I30 | 3.325 | 1 | 0.126 | 1.50 | 1.83 |
| Sr3–I24 | 3.331 | 1 | 0.120 | 1.50 | 1.83 |
| Sr3–I24 | 3.338 | 1 | 0.123 | 1.50 | 1.84 |
| Sr3–I21 | 3.359 | 1 | 0.118 | 1.48 | 1.88 |
| Sr3–I21 | 3.371 | 1 | 0.116 | 1.48 | 1.89 |
| Sr1–I5 | 3.375 | 1 | 0.115 | 1.49 | 1.89 |
| Sr2–I4 | 3.375 | 1 | 0.115 | 1.49 | 1.89 |
| Sr4–I20 | 3.375 | 1 | 0.114 | 1.49 | 1.89 |
| Sr2–I14 | 3.379 | 1 | 0.113 | 1.49 | 1.89 |
| Sr1–I2 | 3.380 | 1 | 0.114 | 1.49 | 1.89 |
| Sr1–I2 | 3.382 | 1 | 0.113 | 1.49 | 1.89 |
| Sr2–I4 | 3.382 | 1 | 0.111 | 1.49 | 1.89 |
| Sr3–I18 | 3.383 | 1 | 0.111 | 1.49 | 1.89 |
| Sr3–I18 | 3.384 | 1 | 0.113 | 1.49 | 1.90 |
| Sr1–I5 | 3.394 | 1 | 0.110 | 1.49 | 1.90 |
| Sr4–I30 | 3.398 | 1 | 0.109 | 1.50 | 1.90 |
| Sr2–I14 | 3.409 | 1 | 0.106 | 1.50 | 1.91 |
| Sr4–I20 | 3.442 | 1 | 0.097 | 1.51 | 1.93 |
| Sr3–I20 | 3.593 | 1 | 0.074 | 1.58 | 2.01 |
| Sr1–I6 | 3.599 | 1 | 0.072 | 1.58 | 2.02 |
| Sr2–I13 | 3.650 | 1 | 0.065 | 1.61 | 2.04 |
| Sr3–I22 | 3.651 | 1 | 0.066 | 1.61 | 2.04 |
| Sr4–I18 | 3.670 | 1 | 0.061 | 1.61 | 2.06 |
| Sr2–I2 | 3.675 | 1 | 0.060 | 1.62 | 2.06 |
| Sr4–I29 | 3.681 | 1 | 0.062 | 1.62 | 2.06 |
| Sr1–I4 | 3.716 | 1 | 0.055 | 1.64 | 2.08 |
| Sr1–Sr1 | 4.472 | 1 | 0.033 | 2.24 | 2.24 |
| Sr2–Sr2 | 4.472 | 1 | 0.034 | 2.24 | 2.24 |
| Sr3–Sr3 | 4.472 | 1 | 0.032 | 2.24 | 2.24 |
| Sr4–Sr4 | 4.472 | 1 | 0.033 | 2.24 | 2.24 |

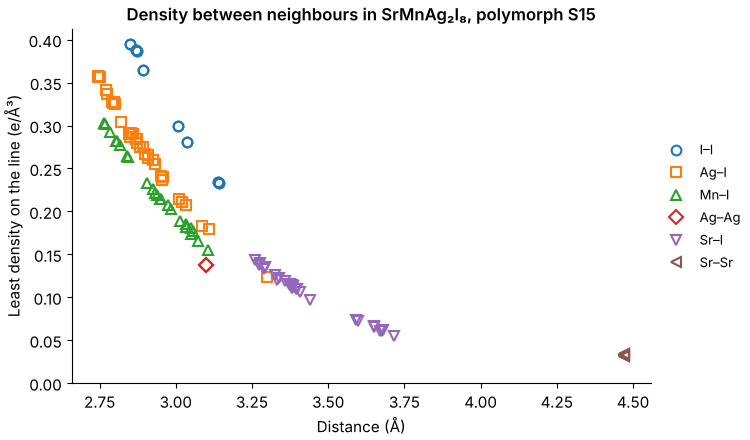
The least electron density on the straight line between each pair of neighbours, against their distance.

This is the density in e/Å³ along the densest contact of each pair of elements, against the share of the way from the first atom to the second.

| Share | I–I, 2.85 Å | Ag–I, 2.74 Å | Mn–I, 2.77 Å | Ag–Ag, 3.10 Å | Sr–I, 3.26 Å | Sr–Sr, 4.47 Å |
| --- | --- | --- | --- | --- | --- | --- |
| 0.15 | 21.4 | 16.4 | 13.2 | 13.1 | 5.36 | 2.46 |
| 0.20 | 6.58 | 8.64 | 5.28 | 5.63 | 2.64 | 0.933 |
| 0.25 | 2.16 | 3.7 | 1.96 | 2.15 | 1.36 | 0.302 |
| 0.30 | 1.02 | 1.58 | 0.803 | 0.875 | 0.636 | 0.103 |
| 0.35 | 0.645 | 0.755 | 0.419 | 0.408 | 0.299 | 0.0489 |
| 0.40 | 0.481 | 0.45 | 0.312 | 0.229 | 0.171 | 0.0365 |
| 0.45 | 0.408 | 0.361 | 0.311 | 0.157 | 0.143 | 0.0343 |
| 0.50 | 0.396 | 0.374 | 0.362 | 0.138 | 0.17 | 0.0341 |
| 0.55 | 0.436 | 0.451 | 0.458 | 0.157 | 0.236 | 0.0343 |
| 0.60 | 0.535 | 0.595 | 0.609 | 0.228 | 0.347 | 0.0366 |
| 0.65 | 0.719 | 0.828 | 0.84 | 0.407 | 0.52 | 0.049 |
| 0.70 | 1.09 | 1.29 | 1.28 | 0.875 | 0.793 | 0.103 |
| 0.75 | 2.2 | 2.66 | 2.58 | 2.15 | 1.34 | 0.302 |
| 0.80 | 6.56 | 7.88 | 7.59 | 5.63 | 3.4 | 0.932 |
| 0.85 | 21.5 | 24.1 | 23.6 | 13.1 | 13.2 | 2.46 |

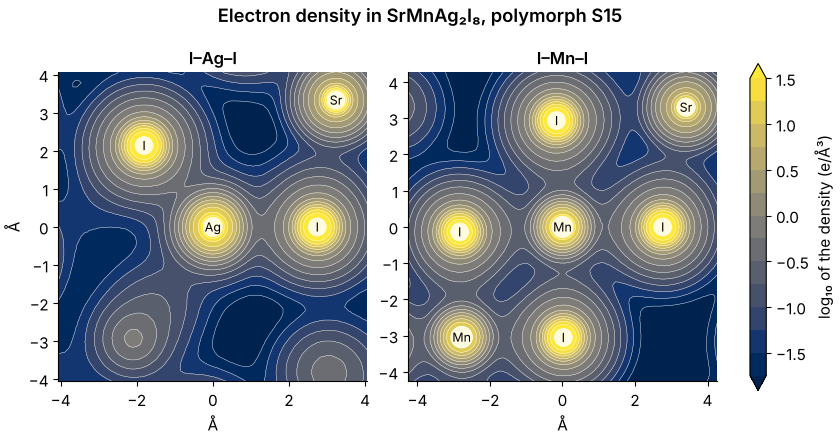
The density of all electrons in planes through I–Ag–I and I–Mn–I, with contours a quarter of a decade apart. Atoms within 0.35 Å of a plane are labelled.

The electron localisation function, ELF, is near 1 where electrons pair, 0.5 in a uniform gas, and near 0 between closed shells. It was found from the smooth valence orbitals, as the mean of the two spins', on a grid of 28×108×140 points, so it is only qualitative near a nucleus, and means nothing inside the cores. These are its values along the same lines.

| Share | I–I | Ag–I | Mn–I | Ag–Ag | Sr–I | Sr–Sr |
| --- | --- | --- | --- | --- | --- | --- |
| 0.25 | 0.65 | 0.55 | 0.50 | 0.49 | 0.86 | 0.51 |
| 0.30 | 0.66 | 0.40 | 0.23 | 0.34 | 0.72 | 0.10 |
| 0.35 | 0.64 | 0.23 | 0.13 | 0.22 | 0.34 | 0.02 |
| 0.40 | 0.61 | 0.16 | 0.23 | 0.15 | 0.10 | 0.02 |
| 0.45 | 0.58 | 0.20 | 0.46 | 0.11 | 0.12 | 0.04 |
| 0.50 | 0.61 | 0.41 | 0.67 | 0.10 | 0.39 | 0.04 |
| 0.55 | 0.68 | 0.67 | 0.81 | 0.12 | 0.74 | 0.04 |
| 0.60 | 0.75 | 0.81 | 0.86 | 0.16 | 0.85 | 0.02 |
| 0.65 | 0.79 | 0.85 | 0.87 | 0.22 | 0.89 | 0.02 |
| 0.70 | 0.79 | 0.85 | 0.86 | 0.34 | 0.89 | 0.10 |
| 0.75 | 0.76 | 0.82 | 0.82 | 0.49 | 0.87 | 0.51 |

| Pair | Mean ELF where the density is least |
| --- | --- |
| I–I | 0.50 |
| Ag–I | 0.19 |
| Mn–I | 0.29 |
| Ag–Ag | 0.10 |
| Sr–I | 0.08 |
| Sr–Sr | 0.04 |

Its maxima above 0.6 that lie over 0.45 Å from every nucleus mark bonding pairs, lone pairs, or the closed outer shell of an anion or a cation. One this close to a heavy atom can lie inside its core. In a void with almost no density the function is unreliable. Those over 0.5 Å beyond the nearest atom's covalent radius aren't listed. This is the highest beside each site.

| Nearest site | ELF | Fractional position | Distance (Å) | Next nearest | Its distance (Å) |
| --- | --- | --- | --- | --- | --- |
| I32 | 0.94 | 0.821 0.806 0.436 | 1.00 | I27 | 3.15 |
| I23 | 0.94 | 0.321 0.389 0.314 | 1.02 | I19 | 3.21 |
| I16 | 0.94 | 0.786 0.861 0.943 | 0.99 | I15 | 3.04 |
| I3 | 0.94 | 0.750 0.574 0.921 | 1.00 | I7 | 3.08 |
| I27 | 0.93 | 0.321 0.676 0.429 | 0.97 | I32 | 3.09 |
| I19 | 0.93 | 0.786 0.519 0.329 | 1.01 | I23 | 3.13 |
| I7 | 0.93 | 0.964 0.444 0.814 | 1.03 | I3 | 3.16 |
| I11 | 0.93 | 0.286 0.722 0.936 | 0.95 | I16 | 3.35 |
| I15 | 0.92 | 0.179 0.019 0.871 | 0.98 | Ag1 | 2.95 |
| I10 | 0.91 | 0.821 0.657 0.514 | 0.95 | Mn1 | 3.26 |
| I9 | 0.91 | 0.286 0.565 0.743 | 0.96 | Mn2 | 3.35 |
| I25 | 0.91 | 0.321 0.528 0.236 | 0.94 | Mn4 | 3.33 |
| I13 | 0.91 | 0.786 0.815 0.686 | 1.03 | Sr2 | 2.62 |
| I4 | 0.91 | 0.321 0.139 0.571 | 1.01 | Sr1 | 2.72 |
| I18 | 0.91 | 0.821 0.056 0.186 | 1.07 | Sr4 | 2.63 |
| I17 | 0.91 | 0.321 0.963 0.271 | 1.00 | Ag8 | 3.25 |
| I26 | 0.91 | 0.857 0.648 0.007 | 1.03 | I3 | 3.35 |
| I8 | 0.91 | 0.821 0.231 0.486 | 1.04 | Ag7 | 3.31 |
| I1 | 0.91 | 0.286 0.991 0.771 | 0.96 | I15 | 3.25 |
| I30 | 0.91 | 0.321 0.833 0.021 | 0.95 | I16 | 3.26 |
| I2 | 0.91 | 0.821 0.093 0.679 | 1.03 | Sr2 | 2.65 |
| I14 | 0.91 | 0.286 0.861 0.521 | 0.94 | Mn2 | 3.26 |
| I5 | 0.91 | 0.750 0.370 0.736 | 0.95 | Mn1 | 3.23 |
| I20 | 0.91 | 0.357 0.111 0.079 | 1.07 | Sr3 | 2.52 |
| I6 | 0.91 | 0.286 0.417 0.571 | 1.00 | Sr1 | 2.61 |
| I21 | 0.91 | 0.750 0.343 0.229 | 0.96 | Mn3 | 3.24 |
| I29 | 0.91 | 0.786 0.676 0.236 | 1.00 | Ag8 | 2.96 |
| I28 | 0.91 | 0.571 0.222 0.314 | 0.93 | Ag5 | 2.61 |
| I31 | 0.91 | 0.071 0.972 0.436 | 0.90 | Ag6 | 2.62 |
| I22 | 0.90 | 0.321 0.380 0.064 | 1.07 | Sr3 | 2.59 |
| I12 | 0.90 | 0.429 0.269 0.814 | 0.95 | Ag1 | 2.71 |
| I24 | 0.89 | 0.000 0.269 0.979 | 0.96 | Ag3 | 2.78 |
| Sr2 | 0.89 | 0.786 0.991 0.650 | 0.68 | I1 | 2.98 |
| Sr4 | 0.89 | 0.857 0.889 0.150 | 0.74 | I29 | 2.96 |
| Sr3 | 0.89 | 0.321 0.231 0.150 | 0.69 | I18 | 3.06 |
| Sr1 | 0.89 | 0.357 0.241 0.607 | 0.69 | I8 | 2.94 |
| Mn2 | 0.72 | 0.357 0.704 0.614 | 0.46 | I10 | 2.53 |
| Mn3 | 0.72 | 0.750 0.472 0.107 | 0.46 | I22 | 2.50 |
| Mn4 | 0.72 | 0.357 0.694 0.143 | 0.46 | I29 | 2.64 |
| Mn1 | 0.72 | 0.714 0.528 0.636 | 0.46 | I9 | 2.51 |
| Ag1 | 0.62 | 0.857 0.130 0.829 | 0.53 | I15 | 2.37 |
| Ag3 | 0.62 | 0.571 0.370 0.921 | 0.52 | I7 | 2.43 |
| Ag2 | 0.62 | 0.500 0.139 0.929 | 0.52 | I12 | 2.40 |
| Ag8 | 0.62 | 0.000 0.796 0.314 | 0.53 | I32 | 2.44 |
| Ag5 | 0.62 | 0.107 0.139 0.314 | 0.51 | I28 | 2.29 |
| Ag7 | 0.62 | 0.536 0.407 0.429 | 0.53 | I23 | 2.40 |
| Ag4 | 0.62 | 0.250 0.787 0.807 | 0.52 | I11 | 2.24 |
| Ag6 | 0.62 | 0.429 0.074 0.464 | 0.52 | I4 | 2.25 |

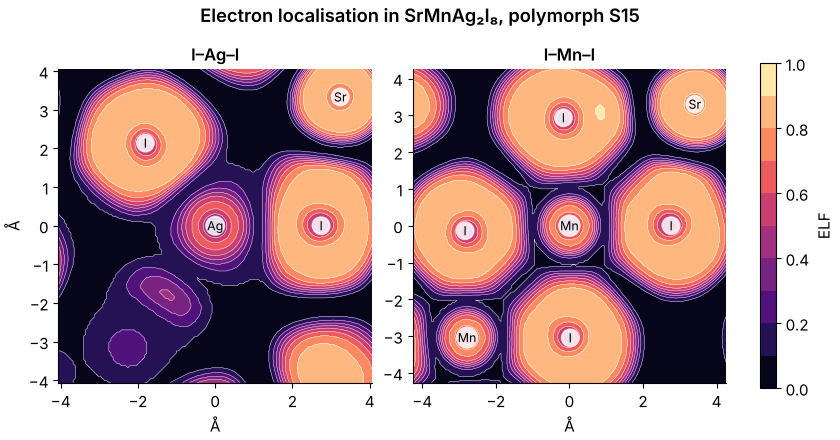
The electron localisation function of the valence electrons in planes through I–Ag–I and I–Mn–I. Atoms within 0.35 Å of a plane are labelled, and values inside their cores mean nothing. Any specks or ragged edges where the density is low are numerical noise.

VASP averages an electron's electrostatic energy in the smooth density over a small sphere round each nucleus. Between atoms of one element, a lower energy tends to bind the core electrons more tightly. It isn't a core level, which also feels exchange and correlation, and the true shape of the atom's own shells inside its sphere. So calculated core levels can split by more or less. These are VASP's values in eV, with the atoms in order of atomic number.

```
 average (electrostatic) potential at core
       1 -96.2510       2 -96.3424       3 -96.1401       4 -96.1236       5 -62.6436
       6 -62.6573       7 -62.7543       8 -62.6334       9 -95.3702      10 -95.4178
      11 -95.2106      12 -95.3557      13 -95.4883      14 -95.4902      15 -95.3007
      16 -95.2736      17 -96.7777      18 -96.9570      19 -97.7716      20 -97.0452
      21 -96.9396      22 -97.2429      23 -97.7697      24 -96.7641      25 -97.2604
      26 -97.3331      27 -98.0794      28 -97.3798      29 -97.3686      30 -97.0275
      31 -97.9021      32 -97.8069      33 -96.7586      34 -97.0411      35 -97.9229
      36 -96.8864      37 -96.9207      38 -97.0979      39 -98.1370      40 -97.0760
      41 -97.0915      42 -97.1128      43 -97.9360      44 -97.7286      45 -97.1321
      46 -96.8658      47 -97.7199      48 -98.1175
```

| Site | Energy at the core (eV) | Below the element's mean (eV) | Madelung potential of the Bader charges (V) | Of the nominal charges (V) |
| --- | --- | --- | --- | --- |
| Sr1 | -62.644 | -0.03 | -8.51 | -10.51 |
| Sr2 | -62.657 | -0.01 | -8.32 | -12.13 |
| Sr3 | -62.754 | +0.08 | -8.41 | -10.92 |
| Sr4 | -62.633 | -0.04 | -8.63 | -13.15 |
| Mn1 | -96.251 | +0.04 | -7.46 | -9.14 |
| Mn2 | -96.342 | +0.13 | -7.29 | -9.90 |
| Mn3 | -96.140 | -0.07 | -7.92 | -11.38 |
| Mn4 | -96.124 | -0.09 | -7.89 | -12.29 |
| Ag1 | -95.370 | +0.01 | -3.75 | -13.96 |
| Ag2 | -95.418 | +0.05 | -3.78 | -14.38 |
| Ag3 | -95.211 | -0.15 | -4.09 | -10.63 |
| Ag4 | -95.356 | -0.01 | -3.00 | -10.68 |
| Ag5 | -95.488 | +0.12 | -3.76 | -15.16 |
| Ag6 | -95.490 | +0.13 | -3.71 | -15.09 |
| Ag7 | -95.301 | -0.06 | -3.42 | -11.59 |
| Ag8 | -95.274 | -0.09 | -3.44 | -12.31 |
| I1 | -96.778 | -0.57 | +5.01 | +3.32 |
| I2 | -96.957 | -0.39 | +5.26 | +4.92 |
| I3 | -97.772 | +0.43 | -1.66 | -0.61 |
| I4 | -97.045 | -0.30 | +5.32 | +4.60 |
| I5 | -96.940 | -0.40 | +6.21 | +16.13 |
| I6 | -97.243 | -0.10 | +6.13 | +20.88 |
| I7 | -97.770 | +0.43 | -0.41 | +2.17 |
| I8 | -96.764 | -0.58 | +5.00 | +5.22 |
| I9 | -97.260 | -0.08 | +5.98 | +25.90 |
| I10 | -97.333 | -0.01 | +6.12 | +25.41 |
| I11 | -98.079 | +0.74 | -0.65 | -2.69 |
| I12 | -97.380 | +0.04 | +1.45 | +3.08 |
| I13 | -97.369 | +0.03 | +6.17 | +19.35 |
| I14 | -97.028 | -0.32 | +6.53 | +14.07 |
| I15 | -97.902 | +0.56 | +0.17 | -3.75 |
| I16 | -97.807 | +0.46 | -1.64 | -6.85 |
| I17 | -96.759 | -0.58 | +4.95 | +4.01 |
| I18 | -97.041 | -0.30 | +5.33 | +4.59 |
| I19 | -97.923 | +0.58 | -0.52 | +0.22 |
| I20 | -96.886 | -0.46 | +5.61 | +3.84 |
| I21 | -96.921 | -0.42 | +6.25 | +13.77 |
| I22 | -97.098 | -0.24 | +5.80 | +19.38 |
| I23 | -98.137 | +0.79 | -1.62 | -2.26 |
| I24 | -97.076 | -0.27 | +5.20 | +7.48 |
| I25 | -97.091 | -0.25 | +5.64 | +23.79 |
| I26 | -97.113 | -0.23 | +5.65 | +22.68 |
| I27 | -97.936 | +0.59 | -0.48 | +0.30 |
| I28 | -97.729 | +0.39 | +0.79 | -1.13 |
| I29 | -97.132 | -0.21 | +5.76 | +18.47 |
| I30 | -96.866 | -0.48 | +6.20 | +11.41 |
| I31 | -97.720 | +0.38 | +0.85 | -1.22 |
| I32 | -98.118 | +0.77 | -1.52 | -2.29 |

The Madelung potentials are Ewald sums over point charges at the other nuclei. A higher one binds electrons more tightly, but it leaves out the atom's own charge and the shapes of its neighbours, so it need not follow small shifts. Their energy, E = ½ Σ qV, is -1.79 eV per atom with the Bader charges and -6.48 with the nominal ones.

## Thermal expansion and heat capacity of polymorph S15

The phonons here are calculated in the learned interatomic potential that was used for the structure search.

A harmonic crystal doesn't expand. A real one does because its frequencies change with strain, so that straining it can lower the phonons' free energy at the cost of some elastic energy. Two routes are taken. The first expands to first order about the static structure, which gives every direction. The second finds the least of the free energy over several volumes, which also gives the bulk modulus against temperature, but it keeps the static shape of the cell at each volume. Neither includes the change of frequency that the phonons' own amplitudes bring.

### Polymorph S15

The structure (P1, 48 atoms) was taken from DFT and relaxed again in the learned potential, since phonons need a structure at rest in the forces that are used. Its volume went from 36.029 to 35.461 Å³ per atom, a change of −1.6%, and the furthest that an atom moved within the cell was 0.334 Å. The conventional cell is then a = 4.398, b = 17.486 and c = 22.435 Å, with α = 80.7°, β = 89.3° and γ = 89.8°.

The force constants come from moving each of the 48 atoms of the primitive cell by ±0.02 Å along three axes, in a supercell of 240 atoms whose shortest repeat is 19.6 Å. On a mesh of 20×4×4 wave vectors, which avoids Γ, the frequencies reach 5.84 THz and average 2.42 THz. As interpolated, the lowest is imaginary, at 0.32i THz, and the 0.19% of the modes that are imaginary or under 0.1 THz are left out of every sum.



The mesh's modes are spread as follows, per atom of the crystal. Each mode is divided among the elements by their shares of its kinetic energy.

| Frequency (THz) | All | Mn | Sr | Ag | I |
| --- | --- | --- | --- | --- | --- |
| 0.00 to 0.19 | 0.0095 | 0.0001 | 0.0002 | 0.0030 | 0.0062 |
| 0.19 to 0.39 | 0.0477 | 0.0005 | 0.0009 | 0.0235 | 0.0228 |
| 0.39 to 0.58 | 0.0711 | 0.0015 | 0.0021 | 0.0300 | 0.0375 |
| 0.58 to 0.78 | 0.1354 | 0.0031 | 0.0037 | 0.0612 | 0.0675 |
| 0.78 to 0.97 | 0.1359 | 0.0035 | 0.0056 | 0.0428 | 0.0840 |
| 0.97 to 1.17 | 0.1490 | 0.0042 | 0.0080 | 0.0401 | 0.0966 |
| 1.17 to 1.36 | 0.1758 | 0.0064 | 0.0165 | 0.0342 | 0.1187 |
| 1.36 to 1.56 | 0.1618 | 0.0083 | 0.0149 | 0.0230 | 0.1156 |
| 1.56 to 1.75 | 0.1348 | 0.0070 | 0.0066 | 0.0207 | 0.1005 |
| 1.75 to 1.95 | 0.1999 | 0.0086 | 0.0052 | 0.0265 | 0.1595 |
| 1.95 to 2.14 | 0.1766 | 0.0085 | 0.0042 | 0.0137 | 0.1502 |
| 2.14 to 2.34 | 0.1833 | 0.0071 | 0.0041 | 0.0152 | 0.1569 |
| 2.34 to 2.53 | 0.1491 | 0.0049 | 0.0038 | 0.0115 | 0.1289 |
| 2.53 to 2.73 | 0.1062 | 0.0035 | 0.0043 | 0.0091 | 0.0893 |
| 2.73 to 2.92 | 0.1263 | 0.0062 | 0.0145 | 0.0116 | 0.0940 |
| 2.92 to 3.12 | 0.1452 | 0.0133 | 0.0168 | 0.0156 | 0.0995 |
| 3.12 to 3.31 | 0.1259 | 0.0139 | 0.0104 | 0.0139 | 0.0877 |
| 3.31 to 3.51 | 0.1219 | 0.0105 | 0.0181 | 0.0111 | 0.0821 |
| 3.51 to 3.70 | 0.1220 | 0.0105 | 0.0289 | 0.0154 | 0.0672 |
| 3.70 to 3.90 | 0.0849 | 0.0115 | 0.0221 | 0.0119 | 0.0394 |
| 3.90 to 4.09 | 0.0841 | 0.0197 | 0.0164 | 0.0134 | 0.0347 |
| 4.09 to 4.29 | 0.0724 | 0.0191 | 0.0183 | 0.0047 | 0.0303 |
| 4.29 to 4.48 | 0.0850 | 0.0091 | 0.0197 | 0.0172 | 0.0389 |
| 4.48 to 4.68 | 0.0672 | 0.0022 | 0.0024 | 0.0222 | 0.0404 |
| 4.68 to 4.87 | 0.0391 | 0.0008 | 0.0006 | 0.0069 | 0.0308 |
| 4.87 to 5.07 | 0.0031 | 0.0001 | 0.0000 | 0.0002 | 0.0027 |
| 5.26 to 5.45 | 0.0167 | 0.0131 | 0.0003 | 0.0000 | 0.0032 |
| 5.45 to 5.65 | 0.0418 | 0.0331 | 0.0007 | 0.0000 | 0.0079 |
| 5.65 to 5.84 | 0.0249 | 0.0196 | 0.0005 | 0.0000 | 0.0048 |

#### Heat capacity and entropy

With x = hν/kT, a mode adds k·x²eˣ/(eˣ − 1)² to the heat capacity, k[x/(eˣ − 1) − ln(1 − e⁻ˣ)] to the entropy, and hν/2 + kT ln(1 − e⁻ˣ) to the free energy. These are averaged over the mesh, and given per atom. The mean square frequency is 7.46 THz², which corresponds to a Debye temperature of (h/k)·√(5⟨ν²⟩/3) = 169 K.

| T (K) | Free energy (meV) | Energy (meV) | Entropy (k) | Cv (k) | Cv (J/(g K)) |
| --- | --- | --- | --- | --- | --- |
| 0 | 15.00 | 15.00 | 0.0000 | 0.0000 | 0.0000 |
| 30 | 14.21 | 16.35 | 0.8277 | 1.2393 | 0.0900 |
| 40 | 13.32 | 17.59 | 1.2415 | 1.6397 | 0.1191 |
| 50 | 12.07 | 19.14 | 1.6417 | 1.9432 | 0.1412 |
| 75 | 7.55 | 23.88 | 2.5275 | 2.4005 | 0.1744 |
| 100 | 1.30 | 29.32 | 3.2523 | 2.6246 | 0.1907 |
| 125 | −6.37 | 35.12 | 3.8522 | 2.7453 | 0.1994 |
| 150 | −15.23 | 41.12 | 4.3595 | 2.8163 | 0.2046 |
| 200 | −35.87 | 53.43 | 5.1814 | 2.8912 | 0.2100 |
| 250 | −59.64 | 65.98 | 5.8309 | 2.9274 | 0.2126 |
| 300 | −85.95 | 78.64 | 6.3666 | 2.9475 | 0.2141 |
| 350 | −114.39 | 91.37 | 6.8219 | 2.9598 | 0.2150 |
| 400 | −144.65 | 104.14 | 7.2177 | 2.9678 | 0.2156 |
| 450 | −176.52 | 116.94 | 7.5676 | 2.9733 | 0.2160 |
| 500 | −209.81 | 129.76 | 7.8811 | 2.9773 | 0.2163 |
| 600 | −280.14 | 155.44 | 8.4244 | 2.9825 | 0.2167 |
| 700 | −354.77 | 181.15 | 8.8844 | 2.9857 | 0.2169 |
| 800 | −433.08 | 206.89 | 9.2833 | 2.9877 | 0.2170 |
| 900 | −514.63 | 232.64 | 9.6352 | 2.9891 | 0.2171 |
| 1000 | −599.04 | 258.41 | 9.9502 | 2.9901 | 0.2172 |

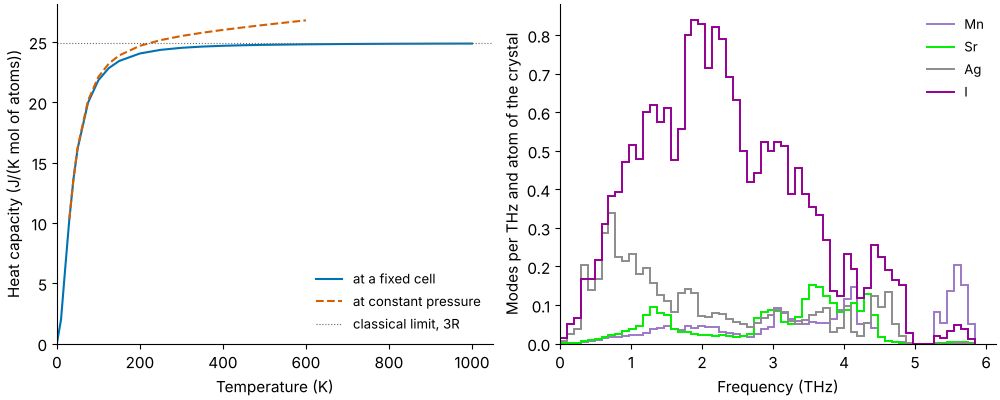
The lattice's heat capacity in S15 (left), and the density of the phonons from which it comes, divided among the elements by their shares of each mode's kinetic energy (right). The curve at constant pressure ends before the strain from warming passes 1.7% in the mean or 3% in one direction.

#### Stiffness

The cell was strained by ±0.6% in each of the six Voigt directions, with shears as engineering strains, and its atoms were relaxed each time. x, y and z are the Cartesian axes in which the conventional cell's unit vectors are a = (1.000, 0.001, −0.003), b = (0.003, 1.000, 0.004), c = (0.015, 0.158, 0.987). Stresses are in GPa, and positive in tension.

| Strain | xx | yy | zz | yz | xz | xy | Energy (meV/atom) | Largest shift (Å) |
| --- | --- | --- | --- | --- | --- | --- | --- | --- |
| +xx | 0.178 | 0.082 | 0.069 | 0.009 | 0.000 | −0.002 | 0.121 | 0.019 |
| −xx | −0.187 | −0.085 | −0.072 | −0.009 | 0.000 | 0.002 | 0.125 | 0.021 |
| +yy | 0.083 | 0.187 | 0.063 | −0.004 | 0.004 | −0.003 | 0.126 | 0.092 |
| −yy | −0.085 | −0.205 | −0.066 | 0.005 | −0.004 | 0.003 | 0.134 | 0.089 |
| +zz | 0.068 | 0.062 | 0.143 | 0.006 | 0.005 | −0.004 | 0.098 | 0.071 |
| −zz | −0.073 | −0.068 | −0.152 | −0.006 | −0.005 | 0.003 | 0.099 | 0.069 |
| +yz | 0.009 | −0.005 | 0.005 | 0.022 | 0.000 | −0.001 | 0.015 | 0.030 |
| −yz | −0.009 | 0.004 | −0.006 | −0.022 | −0.001 | 0.001 | 0.016 | 0.031 |
| +xz | 0.000 | 0.003 | 0.004 | 0.000 | 0.025 | 0.005 | 0.018 | 0.035 |
| −xz | 0.000 | −0.004 | −0.005 | 0.000 | −0.025 | −0.005 | 0.018 | 0.038 |
| +xy | −0.003 | −0.004 | −0.004 | −0.001 | 0.005 | 0.070 | 0.046 | 0.027 |
| −xy | 0.001 | 0.001 | 0.003 | 0.001 | −0.005 | −0.070 | 0.048 | 0.024 |

Each column of the stiffness is the difference between two such stresses over 0.012. So C₁₁ = (0.178 − (−0.187))/0.012 = 30.5 GPa. Making the matrix symmetric and giving it the relaxed structure's symmetry changes no entry by more than 0.1 GPa.

| C (GPa) | xx | yy | zz | yz | xz | xy |
| --- | --- | --- | --- | --- | --- | --- |
| xx | 30.5 | 14.0 | 11.8 | 1.5 | 0.0 | −0.4 |
| yy | 14.0 | 32.6 | 10.8 | −0.7 | 0.6 | −0.5 |
| zz | 11.8 | 10.8 | 24.6 | 1.0 | 0.8 | −0.5 |
| yz | 1.5 | −0.7 | 1.0 | 3.7 | 0.0 | −0.2 |
| xz | 0.0 | 0.6 | 0.8 | 0.0 | 4.2 | 0.8 |
| xy | −0.4 | −0.5 | −0.5 | −0.2 | 0.8 | 11.6 |

Its least eigenvalue is 3.5 GPa, so it resists every strain. Its inverse is the compliance S, and one over the sum of S's upper left nine entries is the static bulk modulus under even pressure, 17.2 GPa.

#### Grüneisen parameters

The force constants were calculated again in each of the twelve strained cells. A mode with eigenvector e and angular frequency ω then has γᵢ = −⟨e|∂D/∂εᵢ|e⟩/(2ω²) = −∂ln ω/∂εᵢ, where D is the dynamical matrix, and its volume parameter is the mean of γ along x, y and z. The optical modes at Γ are these. Modes within 0.005 THz share their mean. No separate long-range electric term is added to the phonons, so the splitting of longitudinal from transverse optical modes is missing at Γ and rough near it.

| Mode | THz | Mostly | γ xx | γ yy | γ zz | γ volume |
| --- | --- | --- | --- | --- | --- | --- |
| 4 | 0.26 | I 59% | −4.77 | 2.89 | −4.00 | −1.96 |
| 5 | 0.30 | I 65% | −1.94 | 2.01 | 1.94 | 0.67 |
| 6 | 0.35 | I 49% | −1.66 | 5.09 | 0.26 | 1.23 |
| 7 | 0.36 | I 60% | −0.33 | 1.14 | 2.42 | 1.07 |
| 8 | 0.39 | I 57% | −0.98 | 1.00 | −0.57 | −0.19 |
| 9 | 0.40 | I 58% | −0.98 | 1.00 | −0.57 | −0.19 |
| 10 | 0.43 | I 64% | −0.72 | 4.48 | 1.78 | 1.85 |
| 11 | 0.48 | I 57% | 0.34 | 4.96 | 4.17 | 3.15 |
| 12 | 0.53 | I 51% | 0.06 | 3.14 | 1.38 | 1.53 |
| 13 | 0.57 | I 51% | 1.18 | 3.75 | 2.28 | 2.40 |
| 14 | 0.61 | I 64% | 0.59 | 4.46 | 3.55 | 2.87 |
| 15 | 0.63 | Ag 59% | −0.44 | 3.57 | −3.17 | −0.01 |
| 16 | 0.66 | I 52% | 0.30 | 2.87 | 1.61 | 1.60 |
| 17 | 0.68 | I 53% | 0.99 | 3.31 | 3.44 | 2.58 |
| 18 | 0.70 | I 54% | 1.60 | 3.11 | 2.48 | 2.40 |
| 19 | 0.75 | I 73% | 2.04 | 3.57 | 4.19 | 3.27 |
| 20 | 0.78 | I 59% | 0.96 | 2.51 | 3.12 | 2.20 |
| 21 | 0.81 | I 67% | 1.82 | 3.59 | 4.45 | 3.29 |
| 22 | 0.85 | I 72% | 2.02 | 3.90 | 5.19 | 3.71 |
| 23 | 0.89 | I 62% | 1.78 | 3.19 | 3.18 | 2.72 |
| 24 | 0.92 | I 68% | 1.33 | 1.32 | 1.25 | 1.30 |
| 25 | 0.95 | I 70% | 1.68 | 1.95 | 1.30 | 1.64 |
| 26 | 1.00 | I 65% | 0.74 | 1.73 | 0.24 | 0.90 |
| 27 | 1.02 | I 66% | 1.26 | 2.64 | 1.75 | 1.88 |
| 28 | 1.02 | I 67% | 1.26 | 2.64 | 1.75 | 1.88 |
| 29 | 1.04 | I 67% | 1.00 | 2.45 | 1.25 | 1.57 |
| 30 | 1.07 | I 68% | 0.64 | 3.10 | 1.02 | 1.59 |
| 31 | 1.11 | I 71% | 1.15 | 2.87 | 1.46 | 1.83 |
| 32 | 1.16 | I 72% | 0.72 | 4.05 | 0.82 | 1.86 |
| 33 | 1.18 | I 74% | 0.97 | 2.94 | 1.14 | 1.68 |
| 34 | 1.21 | I 75% | 1.07 | 3.26 | 2.31 | 2.21 |
| 35 | 1.24 | I 67% | 1.26 | 4.69 | 1.76 | 2.57 |
| 36 | 1.26 | I 62% | 1.31 | 2.40 | 1.39 | 1.70 |
| 37 | 1.28 | I 64% | 1.24 | 3.42 | 1.71 | 2.13 |
| 38 | 1.28 | I 67% | 1.07 | 4.30 | 1.44 | 2.27 |
| 39 | 1.33 | I 68% | 1.48 | 3.47 | 2.58 | 2.51 |
| 40 | 1.37 | I 59% | 0.41 | 3.53 | 1.96 | 1.97 |
| 41 | 1.38 | I 73% | 1.43 | 2.60 | 1.55 | 1.86 |
| 42 | 1.41 | I 62% | 1.62 | 3.78 | 2.57 | 2.66 |
| 43 | 1.50 | I 70% | 0.96 | 3.68 | 1.14 | 1.93 |
| 44 | 1.50 | I 69% | 0.96 | 3.68 | 1.14 | 1.93 |
| 45 | 1.53 | I 64% | 1.34 | 2.68 | 1.88 | 1.97 |
| 46 | 1.55 | I 73% | 1.09 | 2.74 | 1.43 | 1.75 |
| 47 | 1.56 | I 67% | 1.80 | 1.32 | 0.95 | 1.36 |
| 48 | 1.58 | I 75% | 1.22 | 4.33 | 1.15 | 2.23 |
| 49 | 1.63 | I 78% | 1.85 | 1.98 | 1.55 | 1.79 |
| 50 | 1.66 | I 77% | 1.09 | 2.19 | 0.83 | 1.37 |
| 51 | 1.72 | I 58% | 0.72 | 0.10 | 1.19 | 0.67 |
| 52 | 1.73 | I 85% | 1.29 | 1.57 | 1.52 | 1.46 |
| 53 | 1.75 | I 69% | 0.91 | 1.10 | 1.31 | 1.11 |
| 54 | 1.76 | I 82% | 1.35 | 1.95 | 3.11 | 2.14 |
| 55 | 1.79 | I 79% | 1.38 | 1.49 | 1.66 | 1.51 |
| 56 | 1.81 | I 80% | 0.88 | 2.09 | 1.07 | 1.35 |
| 57 | 1.84 | I 87% | 1.10 | 1.40 | 1.55 | 1.35 |
| 58 | 1.85 | I 90% | 1.28 | 1.54 | 1.15 | 1.32 |
| 59 | 1.86 | I 90% | 1.11 | 1.20 | 1.19 | 1.17 |
| 60 | 1.88 | I 89% | 1.32 | 0.79 | 1.05 | 1.05 |
| 61 | 1.90 | I 92% | 1.21 | 1.51 | 1.09 | 1.27 |
| 62 | 1.91 | I 87% | 1.19 | 0.84 | 0.94 | 0.99 |
| 63 | 1.94 | I 91% | 1.18 | 1.40 | 1.11 | 1.23 |
| 64 | 1.96 | I 88% | 1.28 | 1.76 | 1.25 | 1.43 |
| 65 | 1.97 | I 89% | 1.48 | 1.51 | 1.31 | 1.43 |
| 66 | 2.01 | I 90% | 1.02 | 1.76 | 1.27 | 1.35 |
| 67 | 2.01 | I 85% | 1.02 | 1.76 | 1.27 | 1.35 |
| 68 | 2.02 | I 81% | 1.14 | 3.22 | 0.98 | 1.78 |
| 69 | 2.05 | I 82% | 1.01 | 4.22 | 1.02 | 2.08 |
| 70 | 2.08 | I 86% | 0.96 | 1.53 | 1.03 | 1.17 |
| 71 | 2.12 | I 89% | 1.00 | 2.28 | 0.96 | 1.41 |
| 72 | 2.13 | I 85% | 1.05 | 2.84 | 1.11 | 1.67 |
| 73 | 2.18 | I 80% | 1.01 | 2.83 | 1.25 | 1.70 |
| 74 | 2.20 | I 84% | 1.04 | 2.40 | 2.16 | 1.87 |
| 75 | 2.23 | I 86% | 0.84 | 1.42 | 0.97 | 1.08 |
| 76 | 2.24 | I 81% | 0.86 | 2.03 | 1.08 | 1.33 |
| 77 | 2.28 | I 87% | 1.01 | 1.67 | 1.65 | 1.44 |
| 78 | 2.29 | I 85% | 1.00 | 2.41 | 1.93 | 1.78 |
| 79 | 2.32 | I 85% | 1.05 | 2.14 | 1.94 | 1.71 |
| 80 | 2.33 | I 85% | 1.12 | 1.83 | 1.51 | 1.49 |
| 81 | 2.39 | I 81% | 0.74 | 2.21 | 1.29 | 1.41 |
| 82 | 2.40 | I 87% | 0.98 | 2.58 | 2.61 | 2.05 |
| 83 | 2.44 | I 84% | 0.98 | 1.50 | 1.38 | 1.29 |
| 84 | 2.51 | I 92% | 1.11 | 0.95 | 1.14 | 1.07 |
| 85 | 2.55 | I 91% | 1.05 | 1.37 | 1.42 | 1.28 |
| 86 | 2.59 | I 81% | 1.21 | 0.32 | 0.70 | 0.74 |
| 87 | 2.61 | I 80% | 0.70 | 0.06 | 0.53 | 0.43 |
| 88 | 2.65 | I 83% | 0.76 | 1.46 | 1.26 | 1.16 |
| 89 | 2.74 | I 73% | 1.05 | 2.21 | 0.95 | 1.40 |
| 90 | 2.76 | I 89% | 0.78 | 0.94 | 1.02 | 0.91 |
| 91 | 2.78 | I 85% | 0.94 | 1.30 | 1.09 | 1.11 |
| 92 | 2.80 | I 88% | 1.01 | 1.56 | 0.92 | 1.16 |
| 93 | 2.87 | I 71% | 1.18 | 1.23 | 0.92 | 1.11 |
| 94 | 2.93 | I 79% | 1.20 | 0.89 | 1.31 | 1.13 |
| 95 | 2.97 | I 72% | 0.82 | 1.28 | 1.07 | 1.06 |
| 96 | 3.00 | I 69% | 1.31 | 0.97 | 1.20 | 1.16 |
| 97 | 3.01 | I 56% | 2.44 | 0.82 | 1.13 | 1.46 |
| 98 | 3.02 | I 69% | 1.86 | 1.20 | 1.33 | 1.46 |
| 99 | 3.04 | I 65% | 1.58 | 0.79 | 1.10 | 1.16 |
| 100 | 3.06 | I 65% | 1.49 | 1.19 | 0.76 | 1.14 |
| 101 | 3.10 | I 62% | 1.91 | 0.62 | 1.04 | 1.19 |
| 102 | 3.12 | I 59% | 2.13 | 0.38 | 1.23 | 1.25 |
| 103 | 3.17 | I 64% | 1.67 | 1.00 | 0.84 | 1.17 |
| 104 | 3.18 | I 50% | 2.74 | 0.57 | 1.19 | 1.50 |
| 105 | 3.24 | I 68% | 1.24 | 1.14 | 0.91 | 1.10 |
| 106 | 3.24 | I 47% | 2.76 | 0.51 | 1.08 | 1.45 |
| 107 | 3.26 | I 58% | 1.75 | 0.90 | 1.34 | 1.33 |
| 108 | 3.29 | I 62% | 1.39 | 0.96 | 1.04 | 1.13 |
| 109 | 3.35 | I 54% | 1.04 | 0.53 | 0.78 | 0.78 |
| 110 | 3.38 | I 77% | 0.90 | 0.80 | 0.89 | 0.86 |
| 111 | 3.43 | I 73% | 0.93 | 0.71 | 0.78 | 0.81 |
| 112 | 3.45 | I 74% | 0.95 | 1.40 | 1.32 | 1.22 |
| 113 | 3.50 | Sr 56% | 1.21 | 0.32 | 1.17 | 0.90 |
| 114 | 3.54 | Sr 62% | 1.27 | 0.25 | 1.09 | 0.87 |
| 115 | 3.55 | I 63% | 1.05 | 0.50 | 0.88 | 0.81 |
| 116 | 3.57 | I 55% | 0.93 | 0.69 | 1.18 | 0.93 |
| 117 | 3.62 | I 49% | 1.14 | 0.56 | 0.97 | 0.89 |
| 118 | 3.63 | Sr 66% | 1.13 | 0.44 | 1.00 | 0.86 |
| 119 | 3.67 | I 73% | 0.88 | 1.33 | 1.36 | 1.19 |
| 120 | 3.74 | I 58% | 1.10 | 1.02 | 1.16 | 1.09 |
| 121 | 3.78 | I 56% | 0.66 | 0.43 | −0.13 | 0.32 |
| 122 | 3.80 | I 63% | 0.97 | 0.83 | 1.17 | 0.99 |
| 123 | 3.84 | Sr 51% | 1.79 | 0.91 | 0.74 | 1.15 |
| 124 | 3.90 | Sr 47% | 1.83 | 0.56 | 0.45 | 0.95 |
| 125 | 3.99 | I 52% | 1.02 | 0.90 | 0.64 | 0.85 |
| 126 | 4.03 | I 54% | 1.11 | 0.75 | 0.50 | 0.79 |
| 127 | 4.06 | Sr 52% | 1.63 | 0.53 | 0.48 | 0.88 |
| 128 | 4.12 | Sr 41% | 1.55 | 0.27 | 0.47 | 0.77 |
| 129 | 4.18 | Mn 45% | 2.03 | 0.42 | 0.55 | 1.00 |
| 130 | 4.20 | I 45% | 1.66 | 0.49 | 0.66 | 0.93 |
| 131 | 4.32 | Ag 43% | 1.75 | −0.16 | 0.20 | 0.60 |
| 132 | 4.34 | I 42% | 1.59 | 0.64 | 0.73 | 0.99 |
| 133 | 4.42 | I 74% | 0.85 | 0.57 | −0.04 | 0.46 |
| 134 | 4.50 | I 57% | 1.01 | 0.35 | 0.65 | 0.67 |
| 135 | 4.51 | I 41% | 1.20 | 0.37 | 0.70 | 0.75 |
| 136 | 4.59 | I 58% | 1.02 | 0.31 | 0.37 | 0.57 |
| 137 | 4.65 | I 50% | 1.04 | −0.15 | 0.81 | 0.57 |
| 138 | 4.68 | I 47% | 1.31 | 0.29 | 0.89 | 0.83 |
| 139 | 4.83 | I 85% | 0.50 | 0.81 | 0.66 | 0.66 |
| 140 | 4.92 | I 88% | 0.24 | 0.36 | 0.20 | 0.27 |
| 141 | 5.49 | Mn 78% | −0.73 | 1.91 | 0.10 | 0.43 |
| 142 | 5.70 | Mn 79% | −0.76 | 2.07 | 0.29 | 0.53 |
| 143 | 5.73 | Mn 78% | −0.82 | 2.04 | 0.14 | 0.46 |
| 144 | 5.85 | Mn 77% | −0.75 | 1.98 | 0.00 | 0.41 |

Over the whole mesh, with the branches numbered by frequency at each wave vector:

| Branch | Range (THz) | Mean γ | Its standard deviation | Heat capacity at 300 K (k) | Mostly |
| --- | --- | --- | --- | --- | --- |
| 1 | 0.32i to 0.39 | 9.23 | 18.68 | 0.762 | I 52% |
| 2 | 0.02 to 0.43 | 5.99 | 6.23 | 0.969 | Ag 50% |
| 3 | 0.17 to 0.51 | 0.43 | 2.37 | 1.000 | Ag 53% |
| 4 | 0.26 to 0.62 | 0.50 | 1.28 | 1.000 | I 50% |
| 5 | 0.30 to 0.67 | 1.06 | 0.64 | 0.999 | I 50% |
| 6 | 0.33 to 0.71 | 1.41 | 0.89 | 0.999 | I 48% |
| 7 | 0.36 to 0.73 | 0.88 | 0.64 | 0.999 | Ag 54% |
| 8 | 0.39 to 0.76 | 1.13 | 0.57 | 0.999 | Ag 49% |
| 9 | 0.42 to 0.83 | 1.78 | 0.73 | 0.999 | I 52% |
| 10 | 0.44 to 0.88 | 1.46 | 0.62 | 0.999 | I 55% |
| 11 | 0.50 to 0.91 | 1.74 | 0.48 | 0.999 | I 55% |
| 12 | 0.53 to 0.94 | 1.66 | 0.48 | 0.999 | I 59% |
| 13 | 0.57 to 0.97 | 1.64 | 0.49 | 0.999 | I 59% |
| 14 | 0.59 to 1.01 | 1.74 | 0.57 | 0.999 | I 58% |
| 15 | 0.62 to 1.02 | 1.67 | 0.53 | 0.998 | I 59% |
| 16 | 0.64 to 1.06 | 1.75 | 0.45 | 0.998 | I 60% |
| 17 | 0.66 to 1.07 | 1.73 | 0.55 | 0.998 | I 60% |
| 18 | 0.67 to 1.09 | 1.76 | 0.48 | 0.998 | I 61% |
| 19 | 0.70 to 1.11 | 1.80 | 0.55 | 0.998 | I 61% |
| 20 | 0.75 to 1.14 | 1.90 | 0.44 | 0.998 | I 64% |
| 21 | 0.77 to 1.18 | 1.95 | 0.51 | 0.998 | I 65% |
| 22 | 0.81 to 1.21 | 2.02 | 0.49 | 0.998 | I 66% |
| 23 | 0.84 to 1.22 | 1.89 | 0.41 | 0.998 | I 66% |
| 24 | 0.86 to 1.24 | 1.85 | 0.30 | 0.998 | I 67% |
| 25 | 0.89 to 1.26 | 1.85 | 0.24 | 0.997 | I 68% |
| 26 | 0.92 to 1.27 | 1.74 | 0.27 | 0.997 | I 69% |
| 27 | 0.95 to 1.30 | 1.71 | 0.27 | 0.997 | I 67% |
| 28 | 0.98 to 1.31 | 1.65 | 0.20 | 0.997 | I 67% |
| 29 | 1.00 to 1.34 | 1.66 | 0.22 | 0.997 | I 68% |
| 30 | 1.08 to 1.36 | 1.71 | 0.17 | 0.997 | I 67% |
| 31 | 1.11 to 1.38 | 1.70 | 0.20 | 0.997 | I 66% |
| 32 | 1.14 to 1.40 | 1.72 | 0.22 | 0.997 | I 67% |
| 33 | 1.18 to 1.42 | 1.71 | 0.17 | 0.996 | I 69% |
| 34 | 1.21 to 1.44 | 1.72 | 0.23 | 0.996 | I 70% |
| 35 | 1.24 to 1.47 | 1.71 | 0.28 | 0.996 | I 70% |
| 36 | 1.26 to 1.49 | 1.65 | 0.21 | 0.996 | I 71% |
| 37 | 1.28 to 1.51 | 1.65 | 0.24 | 0.996 | I 71% |
| 38 | 1.29 to 1.53 | 1.74 | 0.23 | 0.996 | I 72% |
| 39 | 1.32 to 1.54 | 1.80 | 0.28 | 0.996 | I 72% |
| 40 | 1.34 to 1.56 | 1.64 | 0.22 | 0.995 | I 71% |
| 41 | 1.38 to 1.57 | 1.71 | 0.33 | 0.995 | I 71% |
| 42 | 1.40 to 1.61 | 1.83 | 0.28 | 0.995 | I 74% |
| 43 | 1.45 to 1.64 | 1.72 | 0.24 | 0.995 | I 75% |
| 44 | 1.46 to 1.69 | 1.66 | 0.19 | 0.995 | I 72% |
| 45 | 1.48 to 1.71 | 1.71 | 0.23 | 0.994 | I 71% |
| 46 | 1.53 to 1.76 | 1.57 | 0.29 | 0.994 | I 76% |
| 47 | 1.54 to 1.77 | 1.61 | 0.27 | 0.994 | I 76% |
| 48 | 1.57 to 1.80 | 1.57 | 0.30 | 0.994 | I 76% |
| 49 | 1.64 to 1.83 | 1.40 | 0.20 | 0.994 | I 77% |
| 50 | 1.66 to 1.84 | 1.50 | 0.33 | 0.993 | I 75% |
| 51 | 1.70 to 1.85 | 1.33 | 0.26 | 0.993 | I 75% |
| 52 | 1.72 to 1.87 | 1.48 | 0.28 | 0.993 | I 74% |
| 53 | 1.74 to 1.89 | 1.45 | 0.26 | 0.993 | I 76% |
| 54 | 1.76 to 1.91 | 1.46 | 0.30 | 0.993 | I 75% |
| 55 | 1.78 to 1.94 | 1.48 | 0.23 | 0.993 | I 77% |
| 56 | 1.81 to 1.95 | 1.35 | 0.20 | 0.992 | I 81% |
| 57 | 1.83 to 1.98 | 1.44 | 0.19 | 0.992 | I 83% |
| 58 | 1.85 to 1.99 | 1.39 | 0.18 | 0.992 | I 84% |
| 59 | 1.87 to 2.01 | 1.46 | 0.20 | 0.992 | I 86% |
| 60 | 1.88 to 2.03 | 1.50 | 0.21 | 0.992 | I 87% |
| 61 | 1.90 to 2.05 | 1.39 | 0.19 | 0.992 | I 86% |
| 62 | 1.91 to 2.07 | 1.35 | 0.16 | 0.991 | I 86% |
| 63 | 1.94 to 2.09 | 1.42 | 0.18 | 0.991 | I 85% |
| 64 | 1.95 to 2.14 | 1.45 | 0.15 | 0.991 | I 85% |
| 65 | 1.96 to 2.16 | 1.44 | 0.14 | 0.991 | I 86% |
| 66 | 2.00 to 2.17 | 1.44 | 0.20 | 0.991 | I 86% |
| 67 | 2.01 to 2.21 | 1.53 | 0.20 | 0.990 | I 85% |
| 68 | 2.02 to 2.23 | 1.52 | 0.28 | 0.990 | I 84% |
| 69 | 2.05 to 2.25 | 1.41 | 0.17 | 0.990 | I 85% |
| 70 | 2.08 to 2.26 | 1.43 | 0.17 | 0.990 | I 86% |
| 71 | 2.11 to 2.28 | 1.47 | 0.18 | 0.990 | I 86% |
| 72 | 2.14 to 2.31 | 1.52 | 0.19 | 0.989 | I 86% |
| 73 | 2.16 to 2.33 | 1.55 | 0.17 | 0.989 | I 86% |
| 74 | 2.20 to 2.35 | 1.63 | 0.18 | 0.989 | I 85% |
| 75 | 2.22 to 2.38 | 1.45 | 0.17 | 0.989 | I 86% |
| 76 | 2.24 to 2.40 | 1.49 | 0.16 | 0.989 | I 86% |
| 77 | 2.26 to 2.42 | 1.52 | 0.20 | 0.988 | I 86% |
| 78 | 2.29 to 2.44 | 1.53 | 0.16 | 0.988 | I 86% |
| 79 | 2.31 to 2.46 | 1.42 | 0.15 | 0.988 | I 86% |
| 80 | 2.33 to 2.48 | 1.37 | 0.17 | 0.988 | I 86% |
| 81 | 2.37 to 2.51 | 1.38 | 0.16 | 0.987 | I 86% |
| 82 | 2.40 to 2.53 | 1.42 | 0.25 | 0.987 | I 87% |
| 83 | 2.44 to 2.55 | 1.25 | 0.12 | 0.987 | I 86% |
| 84 | 2.50 to 2.57 | 1.23 | 0.10 | 0.986 | I 87% |
| 85 | 2.53 to 2.60 | 1.23 | 0.09 | 0.986 | I 87% |
| 86 | 2.59 to 2.65 | 1.19 | 0.23 | 0.986 | I 82% |
| 87 | 2.62 to 2.67 | 1.02 | 0.27 | 0.985 | I 85% |
| 88 | 2.66 to 2.73 | 1.03 | 0.26 | 0.985 | I 82% |
| 89 | 2.70 to 2.78 | 1.21 | 0.20 | 0.984 | I 75% |
| 90 | 2.72 to 2.82 | 1.12 | 0.20 | 0.984 | I 77% |
| 91 | 2.76 to 2.86 | 1.16 | 0.17 | 0.983 | I 75% |
| 92 | 2.80 to 2.90 | 1.13 | 0.17 | 0.983 | I 77% |
| 93 | 2.84 to 2.91 | 1.22 | 0.16 | 0.983 | I 72% |
| 94 | 2.86 to 2.93 | 1.17 | 0.12 | 0.982 | I 74% |
| 95 | 2.89 to 2.97 | 1.18 | 0.14 | 0.982 | I 72% |
| 96 | 2.92 to 3.00 | 1.10 | 0.17 | 0.981 | I 71% |
| 97 | 2.94 to 3.03 | 1.15 | 0.13 | 0.981 | I 71% |
| 98 | 2.96 to 3.07 | 1.25 | 0.17 | 0.981 | I 67% |
| 99 | 2.99 to 3.09 | 1.26 | 0.19 | 0.980 | I 67% |
| 100 | 3.04 to 3.11 | 1.17 | 0.20 | 0.980 | I 68% |
| 101 | 3.06 to 3.14 | 1.18 | 0.19 | 0.980 | I 69% |
| 102 | 3.07 to 3.17 | 1.17 | 0.19 | 0.979 | I 68% |
| 103 | 3.10 to 3.21 | 1.25 | 0.20 | 0.979 | I 65% |
| 104 | 3.11 to 3.24 | 1.23 | 0.17 | 0.979 | I 66% |
| 105 | 3.14 to 3.27 | 1.32 | 0.18 | 0.978 | I 67% |
| 106 | 3.17 to 3.32 | 1.13 | 0.18 | 0.978 | I 73% |
| 107 | 3.20 to 3.36 | 1.16 | 0.17 | 0.977 | I 72% |
| 108 | 3.23 to 3.44 | 1.14 | 0.14 | 0.977 | I 69% |
| 109 | 3.25 to 3.48 | 1.02 | 0.15 | 0.976 | I 69% |
| 110 | 3.32 to 3.51 | 0.98 | 0.15 | 0.976 | I 71% |
| 111 | 3.33 to 3.54 | 0.98 | 0.20 | 0.975 | I 69% |
| 112 | 3.38 to 3.58 | 1.03 | 0.14 | 0.975 | I 69% |
| 113 | 3.39 to 3.61 | 1.01 | 0.15 | 0.974 | I 63% |
| 114 | 3.40 to 3.64 | 0.95 | 0.12 | 0.974 | I 59% |
| 115 | 3.43 to 3.67 | 1.00 | 0.08 | 0.974 | I 47% |
| 116 | 3.48 to 3.70 | 0.99 | 0.07 | 0.973 | I 50% |
| 117 | 3.52 to 3.73 | 1.05 | 0.08 | 0.973 | I 55% |
| 118 | 3.55 to 3.75 | 1.00 | 0.10 | 0.972 | I 46% |
| 119 | 3.59 to 3.77 | 1.02 | 0.14 | 0.972 | I 55% |
| 120 | 3.63 to 3.80 | 1.03 | 0.14 | 0.971 | I 57% |
| 121 | 3.67 to 3.82 | 0.99 | 0.17 | 0.971 | I 55% |
| 122 | 3.77 to 3.84 | 0.64 | 0.22 | 0.970 | I 54% |
| 123 | 3.81 to 4.02 | 1.02 | 0.13 | 0.968 | I 42% |
| 124 | 3.84 to 4.04 | 0.95 | 0.17 | 0.968 | I 38% |
| 125 | 3.87 to 4.09 | 1.04 | 0.17 | 0.967 | I 39% |
| 126 | 3.90 to 4.13 | 0.98 | 0.12 | 0.966 | I 41% |
| 127 | 3.97 to 4.14 | 0.95 | 0.12 | 0.966 | I 39% |
| 128 | 4.01 to 4.15 | 0.96 | 0.15 | 0.965 | I 39% |
| 129 | 4.04 to 4.21 | 0.83 | 0.12 | 0.964 | I 56% |
| 130 | 4.07 to 4.30 | 0.88 | 0.05 | 0.963 | Sr 44% |
| 131 | 4.11 to 4.35 | 0.80 | 0.10 | 0.962 | I 38% |
| 132 | 4.14 to 4.39 | 0.80 | 0.07 | 0.961 | I 34% |
| 133 | 4.30 to 4.44 | 0.63 | 0.16 | 0.960 | I 47% |
| 134 | 4.37 to 4.50 | 0.56 | 0.12 | 0.959 | I 58% |
| 135 | 4.45 to 4.52 | 0.72 | 0.15 | 0.958 | I 52% |
| 136 | 4.49 to 4.59 | 0.47 | 0.09 | 0.957 | I 65% |
| 137 | 4.50 to 4.65 | 0.55 | 0.14 | 0.956 | I 62% |
| 138 | 4.62 to 4.72 | 0.63 | 0.11 | 0.955 | I 58% |
| 139 | 4.64 to 4.84 | 0.51 | 0.10 | 0.953 | I 71% |
| 140 | 4.72 to 4.91 | 0.57 | 0.12 | 0.952 | I 86% |
| 141 | 5.30 to 5.48 | 0.44 | 0.01 | 0.941 | Mn 79% |
| 142 | 5.50 to 5.71 | 0.52 | 0.01 | 0.936 | Mn 79% |
| 143 | 5.54 to 5.73 | 0.57 | 0.04 | 0.935 | Mn 79% |
| 144 | 5.60 to 5.84 | 0.32 | 0.03 | 0.934 | Mn 79% |

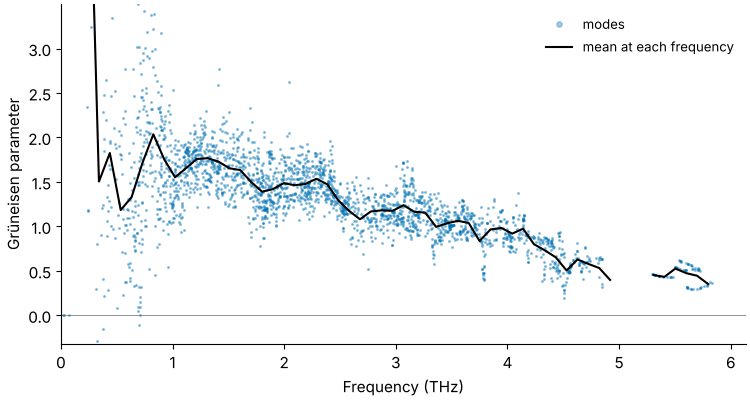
The volume Grüneisen parameters of 2,500 modes of S15 picked at random from the mesh, of which 37 lie outside the plot. A positive one softens as the crystal swells. Modes with a negative one hold 0.9% of the heat capacity at 300 K.

#### Expansion to first order

Warming at a fixed cell builds up a thermal pressure, positive in compression, whose slope with temperature is Σ c·γᵢ/V over the modes, where c is a mode's heat capacity. Letting the cell yield turns that into α = S·Σ c·γ/V. At 300 K, Cv = 2.9475 k per atom and V = 35.461 Å³ per atom, so Cv/V = 1.1476 MPa/K.

| Direction | γ, weighted by heat capacity | Thermal pressure's slope (MPa/K) | α (10⁻⁶/K) |
| --- | --- | --- | --- |
| xx | 1.344 | 1.542 | 20.49 |
| yy | 1.728 | 1.983 | 45.72 |
| zz | 1.103 | 1.265 | 21.88 |
| yz | 0.067 | 0.077 | 16.70 |
| xz | −0.039 | −0.045 | −23.95 |
| xy | 0.031 | 0.036 | 8.54 |

The first three add up to a volume coefficient of 88.1×10⁻⁶/K, and the shears are engineering strains. The tensor's principal values are 7.1, 32.6, 48.4×10⁻⁶/K. Zero-point motion alone swells the static cell by 0.43% in volume. The heat capacity at constant pressure adds T·V·α·C·α, which is 0.1176 k per atom at 300 K.

| T (K) | γ = αBV/Cv | α along a (10⁻⁶/K) | along b | along c | α volume | Volume over the static one (%) | Cp (J/(K mol of atoms)) |
| --- | --- | --- | --- | --- | --- | --- | --- |
| 30 | 1.623 | 4.00 | 31.53 | 11.55 | 45.46 | 0.493 | 10.335 |
| 40 | 1.529 | 7.83 | 35.92 | 15.15 | 56.64 | 0.545 | 13.693 |
| 50 | 1.471 | 10.91 | 38.58 | 17.67 | 64.58 | 0.605 | 16.250 |
| 75 | 1.397 | 15.54 | 42.01 | 21.11 | 75.77 | 0.783 | 20.144 |
| 100 | 1.365 | 17.69 | 43.57 | 22.66 | 80.94 | 0.979 | 22.101 |
| 125 | 1.348 | 18.80 | 44.41 | 23.46 | 83.66 | 1.185 | 23.196 |
| 150 | 1.339 | 19.44 | 44.90 | 23.92 | 85.23 | 1.397 | 23.876 |
| 200 | 1.330 | 20.09 | 45.42 | 24.39 | 86.87 | 1.828 | 24.674 |
| 250 | 1.325 | 20.40 | 45.68 | 24.61 | 87.66 | 2.264 | 25.147 |
| 300 | 1.323 | 20.57 | 45.82 | 24.74 | 88.09 | 2.704 | 25.485 |
| 350 | 1.321 | 20.67 | 45.91 | 24.81 | 88.36 | 3.145 | 25.756 |
| 400 | 1.320 | 20.74 | 45.97 | 24.86 | 88.53 | 3.587 | 25.992 |
| 450 | 1.319 | 20.78 | 46.01 | 24.90 | 88.65 | 4.030 | 26.206 |
| 500 | 1.319 | 20.82 | 46.03 | 24.92 | 88.73 | 4.473 | 26.407 |
| 600 | 1.318 | 20.86 | 46.07 | 24.95 | 88.85 | 5.361 | 26.785 |

Under 30 K the mesh is too coarse for the few modes that count. By 700 K the strain from warming has passed 1.7% in the mean or 3% in one direction, and a theory of first order gives no value.

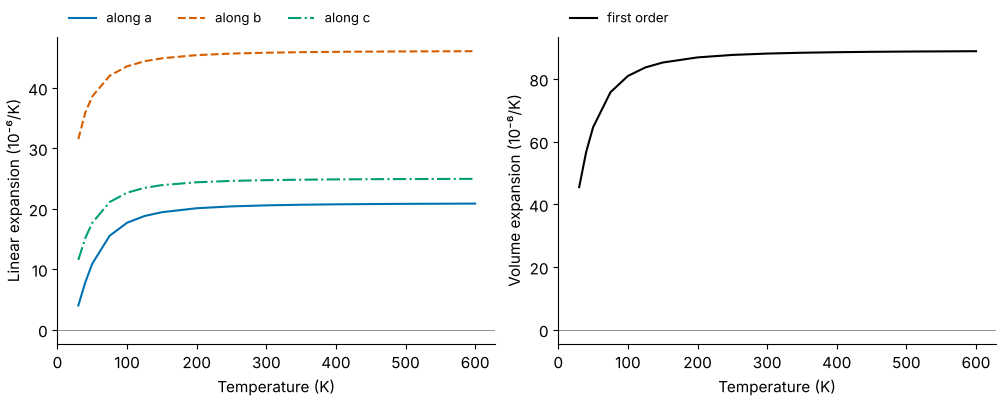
The coefficients of thermal expansion of S15, along the conventional cell's axes to first order (left) and of its volume (right). The first-order curves end before the strain from warming passes 1.7% in the mean or 3% in one direction.

#### The quasi-harmonic approximation over volume

At each of these volumes the cell's shape and the atoms were relaxed in the static potential, and the phonons were calculated again. Energies are in meV per atom, the static one being measured from the static minimum.

| Change (%) | Volume (Å³/atom) | Static energy | Static pressure (GPa) | Lowest mode (THz) | Mean (THz) | Phonons' free energy at 0 K | 300 K | 600 K | 900 K | In the fit |
| --- | --- | --- | --- | --- | --- | --- | --- | --- | --- | --- |
| −3.5 | 34.220 | 2.59 | 0.703 | 0.29i | 2.517 | 15.62 | −82.53 | −273.44 | −504.66 | no |
| −2.0 | 34.752 | 0.81 | 0.376 | 0.30i | 2.473 | 15.34 | −84.06 | −276.48 | −509.21 | no |
| −1.0 | 35.107 | 0.20 | 0.180 | 0.31i | 2.443 | 15.16 | −85.18 | −278.67 | −512.48 | no |
| 0.0 | 35.461 | 0.00 | 0.000 | 0.31i | 2.417 | 15.00 | −85.92 | −280.06 | −514.49 | no |
| 1.0 | 35.816 | 0.18 | −0.165 | 0.33i | 2.392 | 14.84 | −86.67 | −281.46 | −516.51 | no |
| 2.0 | 36.171 | 0.72 | −0.317 | 0.34i | 2.367 | 14.69 | −87.48 | −283.04 | −518.85 | no |
| 3.5 | 36.703 | 2.12 | −0.522 | 0.36i | 2.331 | 14.46 | −88.99 | −286.05 | −523.40 | no |
| 5.0 | 37.234 | 4.15 | −0.696 | 0.37i | 2.297 | 14.25 | −90.32 | −288.68 | −527.31 | no |
| 7.0 | 37.944 | 7.25 | −0.841 | 0.35i | 2.270 | 14.09 | −91.35 | −290.68 | −530.27 | no |
| 9.5 | 38.830 | 12.22 | −0.939 | 0.38i | 2.247 | 13.95 | −92.34 | −292.53 | −532.94 | no |

Modes that are imaginary or under 0.1 THz are left out of the sums, and take their entropy with them. So the fit uses the longest run of volumes round the static one in which a real lowest mode keeps a third of its frequency, the share that is left out changes by under 0.05%, the cell relaxed, and the results lie on smooth curves.

Fewer than five volumes remain, or the least free energy lies outside them even at 0 K, so this route gives no value.

#### Error bars

The first-order calculation was repeated with a supercell of 192 atoms, a mesh of 14×4×2 and strains of ±1.0%. Its lowest mode is 0.42i THz. At 300 K the two runs give the following.

| Run | α along a (10⁻⁶/K) | along b | along c | α volume | γ = αBV/Cv | Static B (GPa) | Cp (J/(K mol of atoms)) | Entropy (J/(K mol of atoms)) |
| --- | --- | --- | --- | --- | --- | --- | --- | --- |
| Main | 20.57 | 45.82 | 24.74 | 88.09 | 1.32 | 17.23 | 25.48 | 52.93 |
| Repeated | 22.06 | 44.18 | 24.28 | 83.99 | 1.27 | 17.26 | 25.39 | 52.73 |

The potential was tested against r²SCAN+rVV10 (with 2 of the cell's spins up and 2 down, and U = 1.80 eV on Mn, from the calculation of U) in a cell of 48 atoms of S15, at rest and with every atom moved at random by about 0.06 Å along each axis, one way and then the opposite way. The part of the forces that changes sign is harmonic, and the part that keeps its sign is anharmonic.

| Part | DFT's rms force (eV/Å) | The potential's over DFT's, by least squares | Rms miss |
| --- | --- | --- | --- |
| Harmonic | 0.2303 | 0.98 | 6% |
| Anharmonic | 0.0460 | 1.02 | 6% |

Scaling each set of constants to match DFT gives a further row. The expansion goes as the cubic constants over the square of the harmonic ones, γ as their plain ratio, B as the harmonic ones, and the entropy as −1.5R times their logarithm.

| Value | Source | Arithmetic | Change |
| --- | --- | --- | --- |
| Volume expansion, first order (10⁻⁶/K) | supercell, mesh and strain | 83.99 − 88.09 | −4.10 |
| Volume expansion, first order (10⁻⁶/K) | the overall force ratio to DFT | 88.09 × (0.98²/1.02 − 1) | −5.15 |
| Grüneisen parameter, αBV/Cv | supercell, mesh and strain | 1.27 − 1.32 | −0.05 |
| Grüneisen parameter, αBV/Cv | the overall force ratio to DFT | 1.32 × (0.98/1.02 − 1) | −0.05 |
| Cp (J/(K mol of atoms)) | supercell, mesh and strain | 25.39 − 25.48 | −0.09 |
| Cp (J/(K mol of atoms)) | the expansion's bar | 2 × 6.58/88.09 × 0.98, which is Cp − Cv | 0.15 |
| Vibrational entropy (J/(K mol of atoms)) | supercell, mesh and strain | 52.73 − 52.93 | −0.20 |
| Vibrational entropy (J/(K mol of atoms)) | the overall force ratio to DFT | 1.5R × ln 0.98 | −0.25 |
| Static bulk modulus (GPa) | supercell, mesh and strain | 17.26 − 17.23 | 0.03 |
| Static bulk modulus (GPa) | the overall force ratio to DFT | 17.23 × (1/0.98 − 1) | 0.35 |

A value's bar is the root of the sum of the squares of its changes, and at least one in the last place that is printed.

### The polymorph's values

| At 300 K | Value | Error bar | The bar covers |
| --- | --- | --- | --- |
| Volume expansion, first order (10⁻⁶/K) | 88.1 | ±6.6 | supercell, mesh and strain; the overall force ratio to DFT |
| Grüneisen parameter, αBV/Cv | 1.32 | ±0.07 | supercell, mesh and strain; the overall force ratio to DFT |
| Cp (J/(K mol of atoms)) | 25.48 | ±0.17 | supercell, mesh and strain; the expansion's bar |
| Vibrational entropy (J/(K mol of atoms)) | 52.93 | ±0.32 | supercell, mesh and strain; the overall force ratio to DFT |
| Static bulk modulus (GPa) | 17.2 | ±0.4 | supercell, mesh and strain; the overall force ratio to DFT |
| Cp (J/(g K)) | 0.223 | ±0.002 | supercell, mesh and strain; the expansion's bar |
| Debye temperature of the hot limit, from the mean square frequency (K) | 169 | not calculated | nothing |

The linear expansion of S15 at 300 K, to first order and in 10⁻⁶/K, is:

| Run | Along a | Along b | Along c | Least principal value | Middle | Greatest |
| --- | --- | --- | --- | --- | --- | --- |
| Main | 20.6 | 45.8 | 24.7 | 7.1 | 32.6 | 48.4 |
| Repeated with other settings | 22.1 | 44.2 | 24.3 | 3.9 | 26.2 | 53.9 |

As a test, six supercells were drawn from the harmonic phonons' own distribution of displacements, with zero-point motion. This is the rms force that the harmonic constants miss in them, as a share of the whole, at the first of 100, 300 and 600 K where it passes 40%. A large share need not shift an element's mean frequency much.

| T (K) | All atoms of S15 | Mn | Sr | Ag | I |
| --- | --- | --- | --- | --- | --- |
| 100 | 30% | 24% | 22% | 43% | 27% |
| 300 | 52% | 45% | 35% | 71% | 48% |

No bar covers anharmonicity beyond the quasi-harmonic level or the functional's error. The test against DFT enters only as overall ratios of the forces in a fixed cell, and strains nothing, so the potential's error can be far over these bars, most of all in the bulk modulus. For S15 the route over volume gave too little to compare with, so the expansion's bar lacks the two theories' difference, which may be its largest part. For these phonons DFT's structure of S15 was relaxed afresh in the learned potential, which changed it by −1.6% in volume and up to 0.33 Å in an atom's place. The phonons are those of the result, which can differ from the search's structure too. With the force constants interpolated between the supercell's own wave vectors, S15 has imaginary modes down to 0.32i THz, which are left out of any sum that meets them. At q = (−2/11, −1/11, 1/11) in the conventional cell's reciprocal axes, interpolation gives 0.32i THz, and a supercell that holds that wave vector gives 0.34 THz. So that mode is an artefact of the interpolation. False softness tends to overstate the atoms' thermal motion, and makes other values that hang on the lowest modes less sure. The potential has no spins, so magnetic order, its heat capacity and its coupling to the lattice are left out. In S15 52% of the rms force at 300 K isn't harmonic, so its values at that temperature and above are rough. For Ag in S15 43% of the rms force isn't harmonic at 100 K, so that element's motion is rough from there. No separate long-range electric term is added to the phonons, so the splitting of longitudinal from transverse optical modes is missing at Γ and rough near it. Values above room temperature assume that the phase survives.

## Thermal conductivity of the lattice of polymorph S15

The phonons here are calculated in the learned interatomic potential that was used for the structure search.

Phonons carry heat in two ways. Each mode travels as a particle until it is scattered, which gives κ = Σ c·v·v·τ/V from its heat capacity c, group velocity v and lifetime τ. Where branches lie closer together than their widths, heat also passes between them like a wave. That second part, the coherence, comes from the terms of the Green–Kubo formula that join two different branches at one wave vector, each weighted by a Lorentzian of their difference in frequency with the sum of their widths. It is negligible in simple crystals, but its share grows with temperature, and it can dominate in large or soft cells. Both need the modes' widths, and so the cubic part of the energy.

### Polymorph S15

The structure (48 atoms in the primitive cell) is at rest in the potential, and its harmonic constants come from a supercell of 240 atoms.

#### How anharmonic it is

Six supercells were drawn at each temperature from the harmonic phonons' own distribution of displacements, with zero-point motion and without modes under 0.3 THz. The measure is the rms of the force that the harmonic constants miss, over the rms of the whole force. Perturbation theory is taken here to be rough where that passes 0.4.

| T (K) | All atoms | Mn | Sr | Ag | I |
| --- | --- | --- | --- | --- | --- |
| 100 | 0.296 | 0.240 | 0.219 | 0.432 | 0.273 |
| 300 | 0.518 | 0.450 | 0.351 | 0.712 | 0.483 |
| 600 | 0.700 | 0.556 | 0.443 | 0.863 | 0.638 |

#### Third-order force constants

Each atom of the primitive cell was moved by ±0.03 Å along each axis, together with each atom within 6.82 Å of it, in a supercell of 192 atoms. That took 61,272 supercells. From the force F on a third atom, Φ = −[F(+,+) − F(+,−) − F(−,+) + F(−,−)]/(4h²), where h is the step. The constants were kept for the 28,848 ordered sets of three atoms, the first in the primitive cell, that all lie within that range of one another. They should not depend on the order of the three, and averaging over the orders changed them by 3.18%. They should also sum to zero over any one atom, since moving the whole crystal costs nothing. The cut-off breaks that rule slightly, and restoring it changed them by 2.08%.

#### Widths

A mode decays into two others, or merges with one, at a rate given by the golden rule, and its width is that rate over 2π. The sum runs over a mesh of 72 wave vectors, of which 38 are distinct, with tetrahedra for the conservation of energy. Natural isotopes add a width that doesn't depend on temperature. Widths here are full widths in THz, and a lifetime is τ = 1/(2π × width). These are the optical modes at Γ. The rule fails for a mode that is wider than its frequency, and overstates the isotopes' width in a flat branch. No separate long-range electric term is added to the phonons, so the splitting of longitudinal from transverse optical modes is missing at Γ and rough near it.

| Mode | THz | Width at 100 K | 300 K | 600 K | From isotopes | Lifetime at 300 K (ps) |
| --- | --- | --- | --- | --- | --- | --- |
| 4 | 0.26 | 0.0271 | 0.0834 | 0.1673 | 0.0000 | 1.91 |
| 5 | 0.30 | 0.0336 | 0.1026 | 0.2056 | 0.0000 | 1.55 |
| 6 | 0.35 | 0.0447 | 0.1381 | 0.2770 | 0.0000 | 1.15 |
| 7 | 0.36 | 0.0371 | 0.1135 | 0.2274 | 0.0000 | 1.40 |
| 8 | 0.39 | 0.0412 | 0.1273 | 0.2553 | 0.0000 | 1.25 |
| 9 | 0.40 | 0.0496 | 0.1522 | 0.3051 | 0.0000 | 1.05 |
| 10 | 0.43 | 0.0414 | 0.1270 | 0.2545 | 0.0000 | 1.25 |
| 11 | 0.48 | 0.0918 | 0.2782 | overdamped | 0.0000 | 0.572 |
| 12 | 0.53 | 0.0972 | 0.2961 | overdamped | 0.0000 | 0.538 |
| 13 | 0.57 | 0.0518 | 0.1598 | 0.3205 | 0.0000 | 0.996 |
| 14 | 0.61 | 0.0455 | 0.1397 | 0.2801 | 0.0000 | 1.14 |
| 15 | 0.63 | 0.0555 | 0.1699 | 0.3406 | 0.0000 | 0.936 |
| 16 | 0.66 | 0.0543 | 0.1683 | 0.3377 | 0.0000 | 0.945 |
| 17 | 0.68 | 0.0554 | 0.1708 | 0.3425 | 0.0000 | 0.932 |
| 18 | 0.70 | 0.0697 | 0.2119 | 0.4244 | 0.0000 | 0.751 |
| 19 | 0.75 | 0.0292 | 0.0898 | 0.1800 | 0.0000 | 1.77 |
| 20 | 0.78 | 0.0367 | 0.1150 | 0.2310 | 0.0000 | 1.38 |
| 21 | 0.81 | 0.0627 | 0.1915 | 0.3836 | 0.0000 | 0.831 |
| 22 | 0.85 | 0.0480 | 0.1466 | 0.2937 | 0.0000 | 1.09 |
| 23 | 0.89 | 0.0492 | 0.1515 | 0.3037 | 0.0000 | 1.05 |
| 24 | 0.92 | 0.0483 | 0.1492 | 0.2994 | 0.0000 | 1.07 |
| 25 | 0.95 | 0.0426 | 0.1325 | 0.2660 | 0.0000 | 1.20 |
| 26 | 1.00 | 0.0316 | 0.0987 | 0.1982 | 0.0001 | 1.61 |
| 27 | 1.02 | 0.0603 | 0.1849 | 0.3707 | 0.0000 | 0.860 |
| 28 | 1.02 | 0.0600 | 0.1846 | 0.3701 | 0.0000 | 0.862 |
| 29 | 1.04 | 0.0496 | 0.1540 | 0.3091 | 0.0000 | 1.03 |
| 30 | 1.07 | 0.1207 | 0.3675 | 0.7361 | 0.0000 | 0.433 |
| 31 | 1.11 | 0.0386 | 0.1189 | 0.2385 | 0.0000 | 1.34 |
| 32 | 1.16 | 0.0467 | 0.1450 | 0.2910 | 0.0000 | 1.10 |
| 33 | 1.18 | 0.0501 | 0.1543 | 0.3094 | 0.0000 | 1.03 |
| 34 | 1.21 | 0.0627 | 0.1941 | 0.3894 | 0.0000 | 0.820 |
| 35 | 1.24 | 0.0770 | 0.2370 | 0.4753 | 0.0000 | 0.671 |
| 36 | 1.26 | 0.0544 | 0.1681 | 0.3373 | 0.0000 | 0.946 |
| 37 | 1.28 | 0.0606 | 0.1873 | 0.3758 | 0.0000 | 0.849 |
| 38 | 1.28 | 0.0450 | 0.1393 | 0.2794 | 0.0000 | 1.14 |
| 39 | 1.33 | 0.0876 | 0.2692 | 0.5397 | 0.0000 | 0.591 |
| 40 | 1.37 | 0.1371 | 0.4178 | 0.8370 | 0.0001 | 0.381 |
| 41 | 1.38 | 0.0766 | 0.2354 | 0.4721 | 0.0000 | 0.676 |
| 42 | 1.41 | 0.1529 | 0.4653 | 0.9318 | 0.0001 | 0.342 |
| 43 | 1.50 | 0.0927 | 0.2841 | 0.5695 | 0.0000 | 0.560 |
| 44 | 1.50 | 0.0623 | 0.1927 | 0.3865 | 0.0000 | 0.826 |
| 45 | 1.53 | 0.0974 | 0.2997 | 0.6009 | 0.0000 | 0.531 |
| 46 | 1.55 | 0.0731 | 0.2258 | 0.4530 | 0.0000 | 0.705 |
| 47 | 1.56 | 0.0761 | 0.2371 | 0.4761 | 0.0000 | 0.671 |
| 48 | 1.58 | 0.0975 | 0.2992 | 0.5999 | 0.0000 | 0.532 |
| 49 | 1.63 | 0.1067 | 0.3297 | 0.6613 | 0.0000 | 0.483 |
| 50 | 1.66 | 0.1166 | 0.3561 | 0.7135 | 0.0000 | 0.447 |
| 51 | 1.72 | 0.2477 | 0.7558 | 1.5142 | 0.0002 | 0.211 |
| 52 | 1.73 | 0.1044 | 0.3223 | 0.6464 | 0.0000 | 0.494 |
| 53 | 1.75 | 0.1423 | 0.4349 | 0.8714 | 0.0001 | 0.366 |
| 54 | 1.76 | 0.1493 | 0.4552 | 0.9119 | 0.0000 | 0.350 |
| 55 | 1.79 | 0.0951 | 0.2936 | 0.5889 | 0.0000 | 0.542 |
| 56 | 1.81 | 0.1335 | 0.4083 | 0.8181 | 0.0000 | 0.390 |
| 57 | 1.84 | 0.0934 | 0.2881 | 0.5777 | 0.0000 | 0.552 |
| 58 | 1.85 | 0.0691 | 0.2167 | 0.4354 | 0.0000 | 0.734 |
| 59 | 1.86 | 0.0749 | 0.2322 | 0.4660 | 0.0000 | 0.685 |
| 60 | 1.88 | 0.0710 | 0.2219 | 0.4455 | 0.0000 | 0.717 |
| 61 | 1.90 | 0.0837 | 0.2602 | 0.5224 | 0.0000 | 0.612 |
| 62 | 1.91 | 0.0952 | 0.2934 | 0.5884 | 0.0000 | 0.542 |
| 63 | 1.94 | 0.0863 | 0.2678 | 0.5374 | 0.0000 | 0.594 |
| 64 | 1.96 | 0.1003 | 0.3097 | 0.6211 | 0.0000 | 0.514 |
| 65 | 1.97 | 0.1074 | 0.3307 | 0.6632 | 0.0000 | 0.481 |
| 66 | 2.01 | 0.1772 | 0.5364 | 1.0737 | 0.0000 | 0.297 |
| 67 | 2.01 | 0.1337 | 0.4077 | 0.8169 | 0.0000 | 0.390 |
| 68 | 2.02 | 0.2995 | 0.9060 | 1.8135 | 0.0000 | 0.176 |
| 69 | 2.05 | 0.4499 | 1.3543 | overdamped | 0.0000 | 0.118 |
| 70 | 2.08 | 0.1623 | 0.4922 | 0.9854 | 0.0000 | 0.323 |
| 71 | 2.12 | 0.1454 | 0.4439 | 0.8894 | 0.0000 | 0.359 |
| 72 | 2.13 | 0.2352 | 0.7099 | 1.4208 | 0.0000 | 0.224 |
| 73 | 2.18 | 0.2789 | 0.8411 | 1.6831 | 0.0000 | 0.189 |
| 74 | 2.20 | 0.2563 | 0.7770 | 1.5558 | 0.0000 | 0.205 |
| 75 | 2.23 | 0.1279 | 0.3893 | 0.7799 | 0.0000 | 0.409 |
| 76 | 2.24 | 0.2379 | 0.7160 | 1.4325 | 0.0000 | 0.222 |
| 77 | 2.28 | 0.1644 | 0.4998 | 1.0011 | 0.0000 | 0.318 |
| 78 | 2.29 | 0.2427 | 0.7308 | 1.4622 | 0.0000 | 0.218 |
| 79 | 2.32 | 0.1981 | 0.5961 | 1.1926 | 0.0000 | 0.267 |
| 80 | 2.33 | 0.1657 | 0.5016 | 1.0041 | 0.0000 | 0.317 |
| 81 | 2.39 | 0.1788 | 0.5398 | 1.0803 | 0.0000 | 0.295 |
| 82 | 2.40 | 0.2991 | 0.9012 | 1.8034 | 0.0000 | 0.177 |
| 83 | 2.44 | 0.3336 | 0.9988 | 1.9974 | 0.0002 | 0.159 |
| 84 | 2.51 | 0.1098 | 0.3314 | 0.6631 | 0.0000 | 0.480 |
| 85 | 2.55 | 0.1331 | 0.4016 | 0.8036 | 0.0000 | 0.396 |
| 86 | 2.59 | 0.2518 | 0.7586 | 1.5180 | 0.0000 | 0.210 |
| 87 | 2.61 | 0.3202 | 0.9637 | 1.9281 | 0.0001 | 0.165 |
| 88 | 2.65 | 0.2409 | 0.7294 | 1.4602 | 0.0000 | 0.218 |
| 89 | 2.74 | 0.1813 | 0.5464 | 1.0934 | 0.0001 | 0.291 |
| 90 | 2.76 | 0.0932 | 0.2812 | 0.5627 | 0.0000 | 0.566 |
| 91 | 2.78 | 0.1333 | 0.4007 | 0.8016 | 0.0000 | 0.397 |
| 92 | 2.80 | 0.1212 | 0.3655 | 0.7314 | 0.0000 | 0.435 |
| 93 | 2.87 | 0.3000 | 0.8960 | 1.7914 | 0.0002 | 0.178 |
| 94 | 2.93 | 0.2488 | 0.7443 | 1.4883 | 0.0001 | 0.214 |
| 95 | 2.97 | 0.2386 | 0.7175 | 1.4355 | 0.0001 | 0.222 |
| 96 | 3.00 | 0.1739 | 0.5237 | 1.0479 | 0.0000 | 0.304 |
| 97 | 3.01 | 0.1785 | 0.5436 | 1.0889 | 0.0001 | 0.293 |
| 98 | 3.02 | 0.2146 | 0.6438 | 1.2877 | 0.0000 | 0.247 |
| 99 | 3.04 | 0.2074 | 0.6192 | 1.2379 | 0.0001 | 0.257 |
| 100 | 3.06 | 0.1826 | 0.5458 | 1.0914 | 0.0002 | 0.291 |
| 101 | 3.10 | 0.1884 | 0.5658 | 1.1319 | 0.0001 | 0.281 |
| 102 | 3.12 | 0.1535 | 0.4616 | 0.9235 | 0.0001 | 0.345 |
| 103 | 3.17 | 0.1369 | 0.4125 | 0.8255 | 0.0001 | 0.386 |
| 104 | 3.18 | 0.1488 | 0.4459 | 0.8918 | 0.0001 | 0.357 |
| 105 | 3.24 | 0.1759 | 0.5218 | 1.0425 | 0.0003 | 0.305 |
| 106 | 3.24 | 0.1916 | 0.5769 | 1.1545 | 0.0000 | 0.276 |
| 107 | 3.26 | 0.1494 | 0.4465 | 0.8928 | 0.0000 | 0.356 |
| 108 | 3.29 | 0.2281 | 0.6859 | 1.3723 | 0.0001 | 0.232 |
| 109 | 3.35 | 0.2840 | 0.8466 | 1.6923 | 0.0001 | 0.188 |
| 110 | 3.38 | 0.1016 | 0.3018 | 0.6032 | 0.0001 | 0.527 |
| 111 | 3.43 | 0.1884 | 0.5602 | 1.1196 | 0.0001 | 0.284 |
| 112 | 3.45 | 0.2319 | 0.6891 | 1.3771 | 0.0001 | 0.231 |
| 113 | 3.50 | 0.0703 | 0.2070 | 0.4134 | 0.0001 | 0.768 |
| 114 | 3.54 | 0.0720 | 0.2109 | 0.4208 | 0.0005 | 0.753 |
| 115 | 3.55 | 0.1193 | 0.3496 | 0.6976 | 0.0003 | 0.455 |
| 116 | 3.57 | 0.2251 | 0.6652 | 1.3285 | 0.0005 | 0.239 |
| 117 | 3.62 | 0.0799 | 0.2340 | 0.4670 | 0.0005 | 0.679 |
| 118 | 3.63 | 0.0590 | 0.1728 | 0.3448 | 0.0005 | 0.919 |
| 119 | 3.67 | 0.1069 | 0.3139 | 0.6264 | 0.0002 | 0.507 |
| 120 | 3.74 | 0.1047 | 0.3074 | 0.6135 | 0.0003 | 0.517 |
| 121 | 3.78 | 0.1858 | 0.5416 | 1.0802 | 0.0042 | 0.292 |
| 122 | 3.80 | 0.1335 | 0.3871 | 0.7717 | 0.0006 | 0.410 |
| 123 | 3.84 | 0.0864 | 0.2501 | 0.4984 | 0.0018 | 0.632 |
| 124 | 3.90 | 0.0821 | 0.2383 | 0.4751 | 0.0011 | 0.665 |
| 125 | 3.99 | 0.1379 | 0.4059 | 0.8103 | 0.0009 | 0.391 |
| 126 | 4.03 | 0.1559 | 0.4560 | 0.9097 | 0.0031 | 0.347 |
| 127 | 4.06 | 0.0898 | 0.2585 | 0.5149 | 0.0004 | 0.615 |
| 128 | 4.12 | 0.1484 | 0.4338 | 0.8655 | 0.0002 | 0.367 |
| 129 | 4.18 | 0.1627 | 0.4695 | 0.9354 | 0.0002 | 0.339 |
| 130 | 4.20 | 0.1653 | 0.4796 | 0.9561 | 0.0001 | 0.332 |
| 131 | 4.32 | 0.3164 | 0.9258 | 1.8472 | 0.0012 | 0.172 |
| 132 | 4.34 | 0.2152 | 0.6226 | 1.2407 | 0.0001 | 0.256 |
| 133 | 4.42 | 0.2688 | 0.7935 | 1.5846 | 0.0003 | 0.200 |
| 134 | 4.50 | 0.1728 | 0.5025 | 1.0020 | 0.0004 | 0.316 |
| 135 | 4.51 | 0.1388 | 0.3977 | 0.7917 | 0.0010 | 0.399 |
| 136 | 4.59 | 0.1862 | 0.5357 | 1.0670 | 0.0001 | 0.297 |
| 137 | 4.65 | 0.1250 | 0.3593 | 0.7156 | 0.0038 | 0.438 |
| 138 | 4.68 | 0.1631 | 0.4685 | 0.9329 | 0.0021 | 0.338 |
| 139 | 4.83 | 0.1321 | 0.3759 | 0.7479 | 0.0002 | 0.423 |
| 140 | 4.92 | 0.2665 | 0.7668 | 1.5271 | 0.0000 | 0.208 |
| 141 | 5.49 | 0.0976 | 0.2656 | 0.5260 | 0.0000 | 0.599 |
| 142 | 5.70 | 0.0763 | 0.2072 | 0.4101 | 0.0000 | 0.768 |
| 143 | 5.73 | 0.0839 | 0.2280 | 0.4513 | 0.0000 | 0.698 |
| 144 | 5.85 | 0.0972 | 0.2657 | 0.5263 | 0.0000 | 0.599 |

Over the whole mesh at 300 K, with the branches numbered by frequency and the means weighted by heat capacity:

| Branch | Mean THz | Heat capacity (kJ/(m³ K)) | Mean speed (km/s) | Mean width (THz) | Particle conductivity (mW/(m K)) |
| --- | --- | --- | --- | --- | --- |
| 1 | 0.28 | 6.0 | 1.279 | overdamped | 6.5 |
| 2 | 0.32 | 7.5 | 0.599 | 0.2764 | 1.4 |
| 3 | 0.38 | 8.0 | 0.564 | 0.1772 | 2.0 |
| 4 | 0.47 | 8.1 | 0.544 | 0.1722 | 1.3 |
| 5 | 0.55 | 8.1 | 0.369 | 0.1808 | 0.9 |
| 6 | 0.58 | 8.1 | 0.397 | 0.2093 | 0.7 |
| 7 | 0.61 | 8.1 | 0.329 | 0.2200 | 0.4 |
| 8 | 0.63 | 8.1 | 0.377 | 0.2060 | 0.6 |
| 9 | 0.67 | 8.1 | 0.408 | 0.1536 | 0.7 |
| 10 | 0.71 | 8.1 | 0.454 | 0.1443 | 0.9 |
| 11 | 0.74 | 8.1 | 0.405 | 0.1502 | 0.7 |
| 12 | 0.77 | 8.1 | 0.384 | 0.1470 | 0.5 |
| 13 | 0.79 | 8.1 | 0.382 | 0.1436 | 0.6 |
| 14 | 0.82 | 8.1 | 0.371 | 0.1494 | 0.5 |
| 15 | 0.84 | 8.1 | 0.383 | 0.1346 | 0.6 |
| 16 | 0.87 | 8.1 | 0.383 | 0.1363 | 0.6 |
| 17 | 0.89 | 8.1 | 0.365 | 0.1477 | 0.6 |
| 18 | 0.91 | 8.1 | 0.369 | 0.1445 | 0.6 |
| 19 | 0.93 | 8.1 | 0.381 | 0.1529 | 0.6 |
| 20 | 0.96 | 8.1 | 0.381 | 0.1459 | 0.6 |
| 21 | 0.99 | 8.1 | 0.346 | 0.1664 | 0.4 |
| 22 | 1.02 | 8.1 | 0.369 | 0.1769 | 0.5 |
| 23 | 1.05 | 8.1 | 0.333 | 0.1958 | 0.4 |
| 24 | 1.07 | 8.1 | 0.330 | 0.1920 | 0.3 |
| 25 | 1.10 | 8.1 | 0.331 | 0.1780 | 0.4 |
| 26 | 1.12 | 8.1 | 0.361 | 0.1684 | 0.5 |
| 27 | 1.15 | 8.1 | 0.339 | 0.1705 | 0.4 |
| 28 | 1.17 | 8.1 | 0.341 | 0.1735 | 0.4 |
| 29 | 1.19 | 8.1 | 0.352 | 0.1723 | 0.5 |
| 30 | 1.22 | 8.1 | 0.251 | 0.1694 | 0.2 |
| 31 | 1.25 | 8.1 | 0.270 | 0.1717 | 0.3 |
| 32 | 1.28 | 8.1 | 0.277 | 0.1644 | 0.3 |
| 33 | 1.30 | 8.1 | 0.221 | 0.1797 | 0.1 |
| 34 | 1.33 | 8.1 | 0.246 | 0.1716 | 0.2 |
| 35 | 1.35 | 8.1 | 0.234 | 0.1798 | 0.2 |
| 36 | 1.37 | 8.1 | 0.253 | 0.1809 | 0.2 |
| 37 | 1.40 | 8.1 | 0.221 | 0.1763 | 0.2 |
| 38 | 1.42 | 8.1 | 0.236 | 0.2257 | 0.1 |
| 39 | 1.44 | 8.1 | 0.241 | 0.2329 | 0.1 |
| 40 | 1.47 | 8.1 | 0.203 | 0.2546 | 0.1 |
| 41 | 1.49 | 8.1 | 0.206 | 0.3013 | 0.1 |
| 42 | 1.52 | 8.1 | 0.234 | 0.3278 | 0.1 |
| 43 | 1.55 | 8.1 | 0.230 | 0.3061 | 0.1 |
| 44 | 1.58 | 8.1 | 0.265 | 0.3026 | 0.1 |
| 45 | 1.62 | 8.1 | 0.234 | 0.3142 | 0.1 |
| 46 | 1.65 | 8.1 | 0.233 | 0.2658 | 0.2 |
| 47 | 1.67 | 8.1 | 0.229 | 0.2684 | 0.1 |
| 48 | 1.70 | 8.1 | 0.217 | 0.3068 | 0.1 |
| 49 | 1.73 | 8.1 | 0.191 | 0.3046 | 0.1 |
| 50 | 1.76 | 8.1 | 0.177 | 0.4185 | 0.1 |
| 51 | 1.78 | 8.1 | 0.164 | 0.4148 | 0.0 |
| 52 | 1.80 | 8.1 | 0.157 | 0.4844 | 0.0 |
| 53 | 1.82 | 8.1 | 0.168 | 0.4489 | 0.0 |
| 54 | 1.84 | 8.1 | 0.165 | 0.5277 | 0.0 |
| 55 | 1.86 | 8.1 | 0.161 | 0.5150 | 0.0 |
| 56 | 1.89 | 8.0 | 0.161 | 0.3943 | 0.0 |
| 57 | 1.91 | 8.0 | 0.162 | 0.3918 | 0.0 |
| 58 | 1.93 | 8.0 | 0.141 | 0.3414 | 0.0 |
| 59 | 1.94 | 8.0 | 0.145 | 0.3380 | 0.0 |
| 60 | 1.96 | 8.0 | 0.173 | 0.3589 | 0.0 |
| 61 | 1.99 | 8.0 | 0.167 | 0.3189 | 0.1 |
| 62 | 2.01 | 8.0 | 0.174 | 0.3334 | 0.1 |
| 63 | 2.03 | 8.0 | 0.174 | 0.4297 | 0.0 |
| 64 | 2.06 | 8.0 | 0.211 | 0.4418 | 0.1 |
| 65 | 2.08 | 8.0 | 0.220 | 0.4750 | 0.1 |
| 66 | 2.10 | 8.0 | 0.203 | 0.5307 | 0.0 |
| 67 | 2.13 | 8.0 | 0.204 | 0.5987 | 0.0 |
| 68 | 2.15 | 8.0 | 0.221 | 0.6167 | 0.0 |
| 69 | 2.17 | 8.0 | 0.217 | 0.5592 | 0.1 |
| 70 | 2.19 | 8.0 | 0.192 | 0.5187 | 0.0 |
| 71 | 2.21 | 8.0 | 0.178 | 0.5016 | 0.0 |
| 72 | 2.23 | 8.0 | 0.206 | 0.5294 | 0.1 |
| 73 | 2.26 | 8.0 | 0.196 | 0.5654 | 0.0 |
| 74 | 2.28 | 8.0 | 0.184 | 0.6855 | 0.0 |
| 75 | 2.30 | 8.0 | 0.168 | 0.5427 | 0.0 |
| 76 | 2.32 | 8.0 | 0.183 | 0.5755 | 0.0 |
| 77 | 2.35 | 8.0 | 0.171 | 0.5541 | 0.0 |
| 78 | 2.37 | 8.0 | 0.166 | 0.6045 | 0.0 |
| 79 | 2.40 | 8.0 | 0.174 | 0.5557 | 0.0 |
| 80 | 2.42 | 8.0 | 0.174 | 0.5107 | 0.0 |
| 81 | 2.45 | 8.0 | 0.157 | 0.5258 | 0.0 |
| 82 | 2.48 | 8.0 | 0.148 | 0.5801 | 0.0 |
| 83 | 2.50 | 8.0 | 0.132 | 0.6245 | 0.0 |
| 84 | 2.54 | 8.0 | 0.122 | 0.4936 | 0.0 |
| 85 | 2.56 | 8.0 | 0.102 | 0.4879 | 0.0 |
| 86 | 2.62 | 8.0 | 0.118 | 0.6416 | 0.0 |
| 87 | 2.65 | 8.0 | 0.128 | 0.4472 | 0.0 |
| 88 | 2.69 | 8.0 | 0.177 | 0.5410 | 0.0 |
| 89 | 2.74 | 8.0 | 0.163 | 0.5377 | 0.0 |
| 90 | 2.78 | 8.0 | 0.136 | 0.6497 | 0.0 |
| 91 | 2.81 | 8.0 | 0.137 | 0.6056 | 0.0 |
| 92 | 2.84 | 8.0 | 0.191 | 0.6285 | 0.0 |
| 93 | 2.87 | 8.0 | 0.143 | 0.6988 | 0.0 |
| 94 | 2.90 | 8.0 | 0.175 | 0.6666 | 0.0 |
| 95 | 2.92 | 8.0 | 0.179 | 0.6687 | 0.0 |
| 96 | 2.96 | 8.0 | 0.148 | 0.6570 | 0.0 |
| 97 | 2.99 | 8.0 | 0.143 | 0.6361 | 0.0 |
| 98 | 3.02 | 8.0 | 0.125 | 0.5669 | 0.0 |
| 99 | 3.04 | 8.0 | 0.142 | 0.5632 | 0.0 |
| 100 | 3.07 | 7.9 | 0.136 | 0.5502 | 0.0 |
| 101 | 3.10 | 7.9 | 0.118 | 0.5413 | 0.0 |
| 102 | 3.13 | 7.9 | 0.159 | 0.5923 | 0.0 |
| 103 | 3.15 | 7.9 | 0.205 | 0.5325 | 0.1 |
| 104 | 3.18 | 7.9 | 0.149 | 0.5827 | 0.0 |
| 105 | 3.21 | 7.9 | 0.222 | 0.5180 | 0.1 |
| 106 | 3.25 | 7.9 | 0.210 | 0.5144 | 0.1 |
| 107 | 3.28 | 7.9 | 0.274 | 0.4937 | 0.1 |
| 108 | 3.33 | 7.9 | 0.225 | 0.5649 | 0.1 |
| 109 | 3.36 | 7.9 | 0.326 | 0.5397 | 0.2 |
| 110 | 3.40 | 7.9 | 0.282 | 0.5371 | 0.1 |
| 111 | 3.42 | 7.9 | 0.342 | 0.6163 | 0.2 |
| 112 | 3.46 | 7.9 | 0.305 | 0.4386 | 0.2 |
| 113 | 3.48 | 7.9 | 0.390 | 0.4217 | 0.3 |
| 114 | 3.51 | 7.9 | 0.317 | 0.3823 | 0.2 |
| 115 | 3.54 | 7.9 | 0.264 | 0.3493 | 0.1 |
| 116 | 3.57 | 7.9 | 0.312 | 0.4385 | 0.2 |
| 117 | 3.62 | 7.9 | 0.315 | 0.3223 | 0.2 |
| 118 | 3.64 | 7.9 | 0.310 | 0.3028 | 0.2 |
| 119 | 3.67 | 7.9 | 0.296 | 0.4132 | 0.2 |
| 120 | 3.71 | 7.9 | 0.207 | 0.3672 | 0.1 |
| 121 | 3.74 | 7.9 | 0.220 | 0.3860 | 0.1 |
| 122 | 3.80 | 7.9 | 0.142 | 0.5702 | 0.0 |
| 123 | 3.90 | 7.9 | 0.292 | 0.4125 | 0.1 |
| 124 | 3.93 | 7.8 | 0.301 | 0.4041 | 0.1 |
| 125 | 3.99 | 7.8 | 0.328 | 0.3938 | 0.2 |
| 126 | 4.02 | 7.8 | 0.358 | 0.4342 | 0.2 |
| 127 | 4.06 | 7.8 | 0.262 | 0.4234 | 0.1 |
| 128 | 4.08 | 7.8 | 0.233 | 0.4344 | 0.1 |
| 129 | 4.15 | 7.8 | 0.293 | 0.5361 | 0.1 |
| 130 | 4.21 | 7.8 | 0.362 | 0.3541 | 0.2 |
| 131 | 4.26 | 7.8 | 0.323 | 0.4462 | 0.1 |
| 132 | 4.31 | 7.8 | 0.322 | 0.4989 | 0.2 |
| 133 | 4.37 | 7.8 | 0.254 | 0.5642 | 0.1 |
| 134 | 4.43 | 7.8 | 0.165 | 0.6856 | 0.0 |
| 135 | 4.47 | 7.8 | 0.105 | 0.5409 | 0.0 |
| 136 | 4.54 | 7.8 | 0.114 | 0.5056 | 0.0 |
| 137 | 4.58 | 7.8 | 0.159 | 0.5336 | 0.0 |
| 138 | 4.66 | 7.7 | 0.145 | 0.4768 | 0.0 |
| 139 | 4.74 | 7.7 | 0.265 | 0.4550 | 0.1 |
| 140 | 4.80 | 7.7 | 0.159 | 0.6782 | 0.0 |
| 141 | 5.38 | 7.6 | 0.163 | 0.2998 | 0.0 |
| 142 | 5.59 | 7.6 | 0.175 | 0.2176 | 0.1 |
| 143 | 5.62 | 7.6 | 0.164 | 0.2163 | 0.1 |
| 144 | 5.69 | 7.6 | 0.204 | 0.2266 | 0.1 |

The heat capacity comes to 1.15 MJ/(m³ K), and the last column to 0.0347 W/(m K). The mean mode moves at 0.25 km/s. Weighted by the particle conductivity, the median speed is 0.64 km/s, the median lifetime 0.95 ps and the median mean free path 0.65 nm.

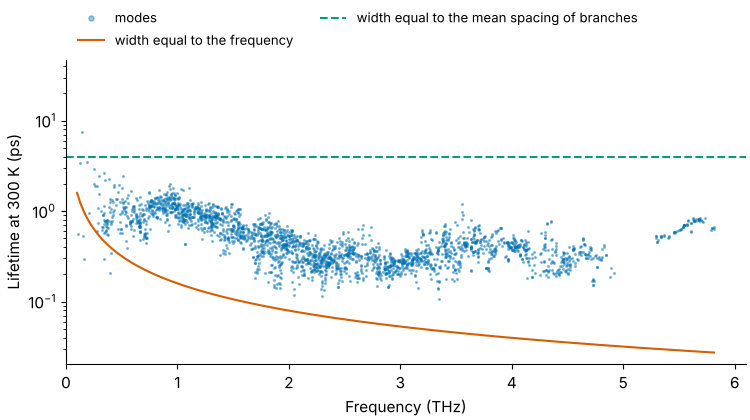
The lifetimes at 300 K of 2,500 modes of S15, picked at random from the mesh's distinct wave vectors. Modes below the dashed line overlap their neighbours, as do some above it where branches crowd. Below the solid line a mode would hardly oscillate, and 6 of those drawn lie there.

#### The conductivity

Conductivities are in W/(m K). x, y and z are the Cartesian axes in which the conventional cell's unit vectors are a = (1.000, 0.001, −0.003), b = (0.003, 1.000, 0.004), c = (0.015, 0.158, 0.987).

| T (K) | xx | yy | zz | yz | xz | xy | Mean as particles | Mean between branches | Mean in total | Width ÷ frequency, capped at 100%, mean by heat capacity |
| --- | --- | --- | --- | --- | --- | --- | --- | --- | --- | --- |
| 50 | 0.455 | 0.364 | 0.083 | 0.008 | 0.002 | 0.051 | 0.195 | 0.106 | 0.301 | 3.3% |
| 100 | 0.359 | 0.305 | 0.101 | 0.008 | 0.004 | 0.024 | 0.101 | 0.154 | 0.255 | 6.5% |
| 150 | 0.314 | 0.289 | 0.112 | 0.007 | 0.004 | 0.016 | 0.069 | 0.170 | 0.238 | 9.6% |
| 200 | 0.286 | 0.282 | 0.119 | 0.007 | 0.004 | 0.011 | 0.052 | 0.177 | 0.229 | 12.7% |
| 300 | 0.255 | 0.276 | 0.129 | 0.006 | 0.004 | 0.007 | 0.035 | 0.185 | 0.220 | 18.9% |
| 400 | 0.237 | 0.274 | 0.136 | 0.005 | 0.003 | 0.005 | 0.026 | 0.190 | 0.216 | 25.0% |
| 500 | 0.224 | 0.274 | 0.141 | 0.004 | 0.003 | 0.004 | 0.021 | 0.192 | 0.213 | 31.1% |
| 600 | 0.215 | 0.273 | 0.145 | 0.003 | 0.003 | 0.003 | 0.017 | 0.193 | 0.211 | 37.0% |
| 750 | 0.204 | 0.271 | 0.148 | 0.002 | 0.002 | 0.002 | 0.014 | 0.194 | 0.208 | 45.6% |
| 900 | 0.196 | 0.269 | 0.148 | 0.001 | 0.002 | 0.001 | 0.012 | 0.193 | 0.204 | 53.7% |

At 300 K the principal values are 0.129, 0.253 and 0.279, and the terms between branches give 84% of the mean. From 300 to 600 K the mean goes as T to the power −0.06, where particles with a classical heat capacity would give −1. The value at 50 K hangs on few modes, and is the least sure.

With the heat capacity C, the mean conductivity gives the diffusivity κ/C, which sets how fast a change of temperature spreads, and the effusivity √(κC), which sets how much heat a surface takes up.

| T (K) | κ (W/(m K)) | C (MJ/(m³ K)) | Diffusivity (mm²/s) | Effusivity (W √s/(m² K)) |
| --- | --- | --- | --- | --- |
| 100 | 0.255 | 1.02 | 0.250 | 510 |
| 300 | 0.220 | 1.15 | 0.192 | 500 |
| 600 | 0.211 | 1.16 | 0.182 | 490 |

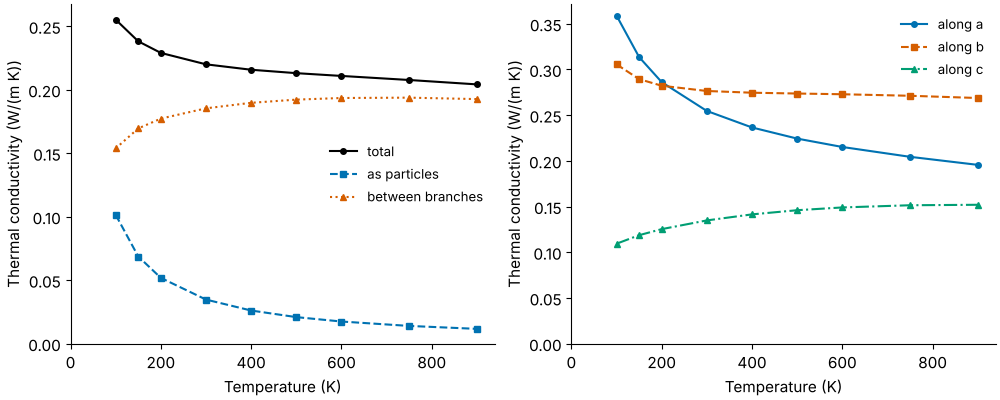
The lattice's thermal conductivity of S15, from the first run (on a mesh, with Lorentzian lines), as the mean over directions with its two parts (left), and in total along the conventional cell's axes (right).

#### Which phonons carry it

| Frequency (THz) | Particle conductivity at 300 K (mW/(m K)) |
| --- | --- |
| 0.00 to 0.29 | 7.8 |
| 0.29 to 0.59 | 6.4 |
| 0.59 to 0.88 | 5.2 |
| 0.88 to 1.17 | 5.3 |
| 1.17 to 1.46 | 2.3 |
| 1.46 to 1.76 | 1.2 |
| 1.76 to 2.05 | 0.6 |
| 2.05 to 2.34 | 0.5 |
| 2.34 to 2.63 | 0.3 |
| 2.63 to 2.93 | 0.2 |
| 2.93 to 3.22 | 0.4 |
| 3.22 to 3.51 | 1.0 |
| 3.51 to 3.81 | 1.4 |
| 3.81 to 4.10 | 0.9 |
| 4.10 to 4.39 | 0.7 |
| 4.39 to 4.68 | 0.1 |
| 4.68 to 4.98 | 0.1 |
| 4.98 to 5.27 | 0.0 |
| 5.27 to 5.56 | 0.1 |
| 5.56 to 5.85 | 0.2 |

| Mean free path up to (nm) | Share of the particle conductivity |
| --- | --- |
| 0.030 | 0.2% |
| 0.060 | 1.8% |
| 0.12 | 6.1% |
| 0.24 | 17.5% |
| 0.48 | 38.0% |
| 0.96 | 63.3% |
| 1.9 | 78.0% |
| 3.9 | 84.4% |

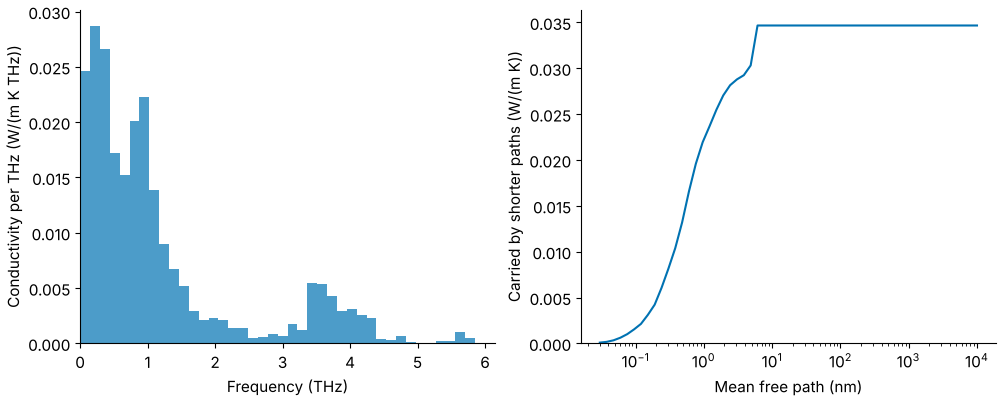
Which phonons of S15 carry the particle part of the conductivity at 300 K, by frequency (left) and accumulated over mean free path (right). Half of it comes from under 0.8 THz, and half from paths shorter than 0.65 nm.

Walls a distance L apart add a rate of about v/L to each mode. This is the mean conductivity with them, taking the terms between branches as unchanged, beside that of an isotopically pure crystal.

| T (K) | Large crystal | L = 10 nm | L = 30 nm | L = 100 nm | L = 1,000 nm | No isotopes |
| --- | --- | --- | --- | --- | --- | --- |
| 100 | 0.255 | 0.230 | 0.244 | 0.251 | 0.255 | 0.255 |
| 300 | 0.220 | 0.216 | 0.219 | 0.220 | 0.220 | 0.220 |
| 600 | 0.211 | 0.210 | 0.210 | 0.211 | 0.211 | 0.211 |

#### Convergence

At 300 K, as means over directions in W/(m K):

| Run | Wave vectors | Range of the constants (Å) | As particles | Between branches | Total |
| --- | --- | --- | --- | --- | --- |
| Main | 72 | 6.82 | 0.035 | 0.185 | 0.220 |
| Coarser mesh | 36 | 6.82 | 0.032 | 0.180 | 0.212 |
| Coarser mesh and shorter range | 36 | 5.59 | 0.029 | 0.180 | 0.209 |

The conductivity of S15 by mesh, at 300 K in W/(m K):

| Run | Wave vectors | Of those, on the line through Γ along the cell's longest repeat | Along that repeat | Along a | Along b | Along c | Mean | Largest share of the particle part in one mode and its images |
| --- | --- | --- | --- | --- | --- | --- | --- | --- |
| Main | 72 | 2 | 0.129 | 0.255 | 0.276 | 0.135 | 0.220 | 6% |
| Second run | 108 | 3 | 0.133 | 0.253 | 0.274 | 0.138 | 0.220 | 4% |

The bar below also uses the test against r²SCAN+rVV10 that was made for the thermal expansion, in which the potential's harmonic forces were 0.98 times DFT's, and its anharmonic ones 1.02 times.

The runs' differences give an error bar on the mean at 300 K. Where the finer mesh gives more, what a mesh misses is taken to go as its spacing. The particle part goes as the harmonic constants to the power 3.5, over the square of the cubic ones, and the coherence roughly as the root of the harmonic ones. Scaling each set to match DFT's forces gives the last two rows.

| Source | Arithmetic | Change (W/(m K)) |
| --- | --- | --- |
| Mesh, carried on to an endless one | (0.220 − 0.212)/(∛(72/36) − 1) | 0.031 |
| Range of the constants | 0.209 − 0.212 | −0.003 |
| The potential against DFT, in the particle part | 0.035 × (1.02²/0.98^3.5 − 1) | 0.004 |
| The potential against DFT, in the coherence | 0.185 × (1/√0.98 − 1) | 0.002 |

The root of the sum of their squares is 0.031 W/(m K).

A finite mesh misses the longest sound waves, and relaxation times treat collisions that keep the crystal momentum as if they resisted the flow. Both tend to make the value too low, and leaving out four-phonon scattering and defects makes it too high.

### The polymorph's values

At 300 K the mean is 0.22 ± 0.03 W/(m K). That bar is the mean's alone, and covers the mesh and the range of the third-order constants, and the potential's difference from DFT. It doesn't cover the harmonic supercell's size, four-phonon scattering, the shift of frequencies with temperature or defects, which may matter more.

At 300 K S15 conducts 0.255, 0.276 and 0.135 W/(m K) along its conventional axes a, b and c. Half of its particle part comes from mean free paths under 0.65 nm, and grains of 30 nm would bring the mean down to 0.219 W/(m K).

The main mesh of S15 misses the sound waves that run straight along the cell's longest repeat. It gives 0.129 W/(m K) that way at 300 K, against 0.133 on 108 wave vectors, which include them, and the mean goes from 0.220 to 0.220. A mesh that is fine along that line and coarse across it can overstate those waves instead. The bar doesn't cover this, and the anisotropy and the course with temperature in that direction are no surer than these differences. In S15 the modes' widths at 300 K average 19% of their frequencies, counting none as over 100%, and modes wider than their frequency hold 0.3% of the heat capacity. The theory takes the widths to be small, so the value is far rougher than its bar. For these phonons DFT's structure of S15 was relaxed afresh in the learned potential, which changed it by −1.6% in volume and up to 0.33 Å in an atom's place. The phonons are those of the result, which can differ from the search's structure too. With the force constants interpolated between the supercell's own wave vectors, S15 has imaginary modes down to 0.32i THz, which are left out of any sum that meets them. At q = (−2/11, −1/11, 1/11) in the conventional cell's reciprocal axes, interpolation gives 0.32i THz, and a supercell that holds that wave vector gives 0.34 THz. So that mode is an artefact of the interpolation. False softness tends to overstate the atoms' thermal motion, and makes other values that hang on the lowest modes less sure. The potential has no spins, so magnetic order, its heat capacity and its coupling to the lattice are left out. In S15 52% of the rms force at 300 K isn't harmonic, so its values at that temperature and above are rough. For Ag in S15 43% of the rms force isn't harmonic at 100 K, so that element's motion is rough from there. No separate long-range electric term is added to the phonons, so the splitting of longitudinal from transverse optical modes is missing at Γ and rough near it. The values are for a perfect crystal, and assume that the phase survives at each temperature.



## Inelastic neutron scattering of polymorph S15

The phonons here are calculated in the learned interatomic potential that was used for the structure search.

A neutron that creates a phonon loses that phonon's energy, so the scattering at each momentum transfer Q maps the spectrum. For one mode of angular frequency ω and eigenvector e, the strength is |Σ b·exp(−Q·U·Q/2)·(Q·e)/√m|²·(n + 1)·ħ/(2ω). Σ runs over the primitive cell's N atoms, b is the natural element's coherent scattering length in pymatgen's table, U the atom's mean square displacement, m its mass and n the mode's occupation. The dynamical matrix is taken at Q with the atoms' positions in its phases, so e already holds the phase factor through which the atoms interfere. S(Q, E) is the sum of the strengths in an energy bin, averaged over the directions of Q, and divided by N and by the bin's width. Modes under 0.1 THz are left out.

### Polymorph S15

The phonons are the learned potential's, from a supercell of 240 atoms. In each of 40 shells of Q, 0.25 1/Å thick, 100 vectors were drawn at random. The table gives S(Q, E) in thousandths of fm² per meV and atom, averaged over ranges of Q in 1/Å. Empty rows are skipped. Below the optical modes the scattering comes from few of the vectors, and is the least sure. Warming fills the low modes, but its thermal factor also weakens every one-phonon line, so the warm spectrum can lie under the cold one at high energies.

| Energy (meV) | 20 K, Q 0 to 2 | 20 K, Q 2 to 4 | 20 K, Q 4 to 6 | 20 K, Q 6 to 8 | 20 K, Q 8 to 10 | 300 K, Q 2 to 10 |
| --- | --- | --- | --- | --- | --- | --- |
| 0.0 to 0.6 | 3.7 | 62.8 | 119.8 | 218.2 | 341.3 | 470.6 |
| 0.6 to 1.3 | 14.0 | 93.2 | 222.4 | 420.5 | 584.3 | 610.8 |
| 1.3 to 1.9 | 18.3 | 155.6 | 393.3 | 613.1 | 776.7 | 657.3 |
| 1.9 to 2.5 | 12.5 | 98.7 | 248.1 | 409.8 | 563.1 | 518.9 |
| 2.5 to 3.1 | 14.1 | 129.2 | 325.3 | 568.4 | 759.9 | 593.9 |
| 3.1 to 3.8 | 9.5 | 92.0 | 230.5 | 395.8 | 557.9 | 459.9 |
| 3.8 to 4.4 | 8.1 | 84.7 | 216.9 | 381.8 | 525.7 | 435.8 |
| 4.4 to 5.0 | 7.1 | 73.0 | 185.0 | 333.8 | 485.2 | 368.1 |
| 5.0 to 5.7 | 8.4 | 70.0 | 180.9 | 342.6 | 487.3 | 356.4 |
| 5.7 to 6.3 | 7.5 | 56.0 | 146.3 | 262.2 | 380.8 | 261.1 |
| 6.3 to 6.9 | 5.5 | 44.1 | 108.0 | 199.1 | 286.1 | 186.2 |
| 6.9 to 7.5 | 6.5 | 44.8 | 114.2 | 205.7 | 291.3 | 167.7 |
| 7.5 to 8.2 | 7.9 | 50.4 | 127.4 | 224.4 | 327.2 | 182.6 |
| 8.2 to 8.8 | 6.2 | 37.6 | 94.5 | 174.4 | 257.7 | 140.2 |
| 8.8 to 9.4 | 6.1 | 37.2 | 97.3 | 171.6 | 256.7 | 129.5 |
| 9.4 to 10.1 | 5.0 | 32.0 | 78.1 | 139.6 | 206.3 | 97.4 |
| 10.1 to 10.7 | 3.9 | 25.5 | 65.1 | 108.6 | 161.7 | 74.4 |
| 10.7 to 11.3 | 2.8 | 17.0 | 44.5 | 75.4 | 114.4 | 48.5 |
| 11.3 to 11.9 | 3.8 | 21.7 | 55.4 | 98.3 | 147.8 | 59.6 |
| 11.9 to 12.6 | 4.2 | 24.6 | 64.8 | 108.2 | 160.3 | 63.2 |
| 12.6 to 13.2 | 3.8 | 24.4 | 63.7 | 120.6 | 166.8 | 64.9 |
| 13.2 to 13.8 | 2.8 | 18.1 | 45.4 | 81.4 | 116.9 | 44.0 |
| 13.8 to 14.5 | 3.1 | 19.1 | 50.1 | 88.8 | 128.7 | 47.3 |
| 14.5 to 15.1 | 3.5 | 20.1 | 52.0 | 94.8 | 133.7 | 51.9 |
| 15.1 to 15.7 | 3.3 | 17.3 | 45.2 | 75.2 | 117.4 | 41.7 |
| 15.7 to 16.3 | 1.8 | 10.5 | 26.2 | 44.2 | 72.3 | 25.6 |
| 16.3 to 17.0 | 2.3 | 14.0 | 36.2 | 58.4 | 93.2 | 31.5 |
| 17.0 to 17.6 | 1.6 | 10.7 | 26.4 | 46.0 | 71.3 | 24.5 |
| 17.6 to 18.2 | 2.1 | 12.2 | 28.6 | 54.3 | 80.2 | 27.0 |
| 18.2 to 18.9 | 2.0 | 9.2 | 21.7 | 41.2 | 58.9 | 14.2 |
| 18.9 to 19.5 | 1.4 | 6.5 | 15.4 | 27.1 | 38.2 | 7.7 |
| 19.5 to 20.1 | 0.8 | 3.8 | 9.4 | 17.7 | 24.3 | 4.3 |
| 20.1 to 20.7 | 0.1 | 0.4 | 0.9 | 1.7 | 2.2 | 0.4 |
| 21.4 to 22.0 | 0.0 | 0.5 | 1.6 | 2.6 | 4.3 | 1.4 |
| 22.0 to 22.6 | 0.1 | 1.5 | 3.8 | 7.1 | 10.4 | 3.4 |
| 22.6 to 23.2 | 0.3 | 3.5 | 9.8 | 15.9 | 26.0 | 8.0 |
| 23.2 to 23.9 | 0.2 | 2.8 | 7.6 | 14.0 | 21.3 | 6.4 |
| 23.9 to 24.5 | 0.0 | 0.4 | 1.2 | 2.2 | 4.1 | 1.0 |

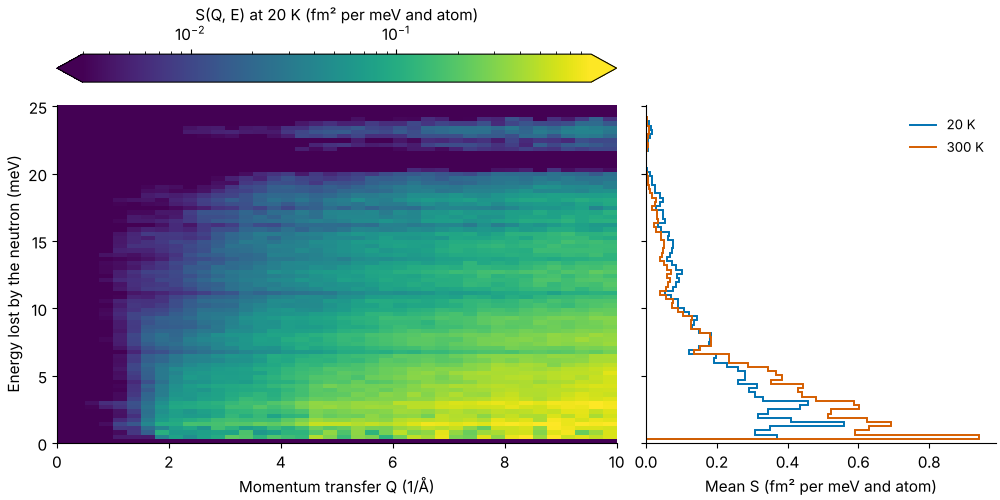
The coherent one-phonon scattering by a powder of S15 at 20 K (left, on a logarithmic scale), and its mean over Q from 2 to 10 1/Å at two temperatures (right). The speckle comes from sampling 100 vectors in each shell of Q.

These are the peaks of the mean spectrum at 20 K. A peak is a bin, 0.31 meV wide, that stands over three combined standard errors above the dip between it and any higher one. The search starts after the first bin that lies wholly above 0.1 THz, and at most the ten highest are listed.

| Energy (meV) | THz | S (fm² per meV and atom) | Standard error of S over ten batches of directions |
| --- | --- | --- | --- |
| 1.4 | 0.34 | 0.5595 | ±0.0103 |
| 3.0 | 0.72 | 0.4562 | ±0.0074 |
| 4.2 | 1.03 | 0.3130 | ±0.0035 |
| 5.2 | 1.25 | 0.2800 | ±0.0026 |
| 8.0 | 1.94 | 0.1826 | ±0.0029 |
| 9.3 | 2.24 | 0.1452 | ±0.0022 |
| 12.7 | 3.08 | 0.1022 | ±0.0014 |
| 14.6 | 3.53 | 0.0754 | ±0.0015 |
| 16.5 | 3.99 | 0.0535 | ±0.0013 |
| 18.1 | 4.37 | 0.0488 | ±0.0009 |

### Limits

As a test, six supercells were drawn from the harmonic phonons' own distribution of displacements, with zero-point motion. This is the rms force that the harmonic constants miss in them, as a share of the whole, at the first of 100, 300 and 600 K where it passes 40%. A large share need not shift an element's mean frequency much.

| T (K) | All atoms of S15 | Mn | Sr | Ag | I |
| --- | --- | --- | --- | --- | --- |
| 100 | 30% | 24% | 22% | 43% | 27% |
| 300 | 52% | 45% | 35% | 71% | 48% |

The bars cover the sampling alone. Incoherent scattering, absorption, scattering by several phonons and the modes' widths are left out, as is which Q and E an instrument can reach. For these phonons DFT's structure of S15 was relaxed afresh in the learned potential, which changed it by −1.6% in volume and up to 0.33 Å in an atom's place. The phonons are those of the result, which can differ from the search's structure too. With the force constants interpolated between the supercell's own wave vectors, S15 has imaginary modes down to 0.32i THz, which are left out of any sum that meets them. At q = (−2/11, −1/11, 1/11) in the conventional cell's reciprocal axes, interpolation gives 0.32i THz, and a supercell that holds that wave vector gives 0.34 THz. So that mode is an artefact of the interpolation. False softness tends to overstate the atoms' thermal motion, and makes other values that hang on the lowest modes less sure. In S15 52% of the rms force at 300 K isn't harmonic, so its values at that temperature and above are rough. For Ag in S15 43% of the rms force isn't harmonic at 100 K, so that element's motion is rough from there. No separate long-range electric term is added to the phonons, so the splitting of longitudinal from transverse optical modes is missing at Γ and rough near it. The potential has no spins, and magnetic scattering is left out.

## Local structure and the atoms' vibrations of polymorph S15

The phonons here are calculated in the learned interatomic potential that was used for the structure search.

Total scattering and X-ray absorption fine structure see distances between atoms, blurred by vibration. Neighbours tend to move together, so the blur is less than their separate motions would give. For two atoms joined by the unit vector d, the mean square relative displacement is σ² = d·U₁·d + d·U₂·d − 2⟨(d·u₁)(d·u₂)⟩, where U is an atom's own mean square displacement and the last term is summed over all the phonons with their phases.

### Polymorph S15

The phonons are the learned potential's, from a supercell of 240 atoms and a mesh of 20×4×4 wave vectors. Distances are those of its static structure, with no thermal expansion.

#### Near contacts

Each row is a set of contacts that symmetry makes equal, in the first shell of its two elements. Two elements are listed if their shortest distance is within 1.25 times the larger of their nearest-neighbour distances. A shell ends at the widest gap in their distances that begins within 1.35 times the shortest. σ² is in Å². The last column is the share of the two atoms' separate motion at 300 K that their moving together removes.

| Pair | Length (Å) | In the primitive cell | σ² at 20 K | σ² at 100 K | σ² at 200 K | σ² at 300 K | σ² at 450 K | σ² at 600 K | Correlation |
| --- | --- | --- | --- | --- | --- | --- | --- | --- | --- |
| Mn–I | 2.784 | 1 | 0.0027 | 0.0035 | 0.0057 | 0.0081 | 0.0119 | 0.0157 | 80% |
| Mn–I | 2.787 | 1 | 0.0027 | 0.0036 | 0.0059 | 0.0084 | 0.0122 | 0.0162 | 79% |
| Mn–I | 2.797 | 1 | 0.0028 | 0.0037 | 0.0060 | 0.0085 | 0.0125 | 0.0165 | 80% |
| Mn–I | 2.820 | 1 | 0.0029 | 0.0040 | 0.0065 | 0.0094 | 0.0138 | 0.0182 | 78% |
| Mn–I | 2.836 | 1 | 0.0029 | 0.0042 | 0.0070 | 0.0101 | 0.0149 | 0.0197 | 75% |
| Mn–I | 2.844 | 1 | 0.0030 | 0.0043 | 0.0071 | 0.0103 | 0.0151 | 0.0200 | 75% |
| Mn–I | 2.859 | 1 | 0.0030 | 0.0045 | 0.0075 | 0.0109 | 0.0160 | 0.0212 | 73% |
| Mn–I | 2.860 | 1 | 0.0031 | 0.0045 | 0.0075 | 0.0109 | 0.0161 | 0.0213 | 73% |
| Mn–I | 2.899 | 1 | 0.0038 | 0.0059 | 0.0104 | 0.0151 | 0.0224 | 0.0297 | 73% |
| Mn–I | 2.912 | 1 | 0.0038 | 0.0060 | 0.0105 | 0.0154 | 0.0228 | 0.0302 | 71% |
| Mn–I | 2.926 | 1 | 0.0039 | 0.0064 | 0.0112 | 0.0164 | 0.0243 | 0.0323 | 71% |
| Mn–I | 2.937 | 1 | 0.0040 | 0.0065 | 0.0115 | 0.0168 | 0.0248 | 0.0330 | 68% |
| Mn–I | 2.940 | 1 | 0.0040 | 0.0065 | 0.0116 | 0.0169 | 0.0251 | 0.0334 | 69% |
| Mn–I | 2.948 | 1 | 0.0041 | 0.0067 | 0.0120 | 0.0175 | 0.0260 | 0.0345 | 68% |
| Mn–I | 2.950 | 1 | 0.0042 | 0.0074 | 0.0132 | 0.0194 | 0.0288 | 0.0383 | 69% |
| Mn–I | 2.951 | 1 | 0.0041 | 0.0070 | 0.0124 | 0.0182 | 0.0271 | 0.0360 | 66% |
| Mn–I | 2.976 | 1 | 0.0043 | 0.0075 | 0.0135 | 0.0199 | 0.0295 | 0.0392 | 62% |
| Mn–I | 2.988 | 1 | 0.0045 | 0.0081 | 0.0148 | 0.0217 | 0.0323 | 0.0429 | 60% |
| Mn–I | 2.999 | 1 | 0.0045 | 0.0083 | 0.0152 | 0.0223 | 0.0332 | 0.0441 | 57% |
| Mn–I | 3.000 | 1 | 0.0048 | 0.0093 | 0.0171 | 0.0253 | 0.0376 | 0.0500 | 59% |
| Mn–I | 3.003 | 1 | 0.0046 | 0.0085 | 0.0155 | 0.0228 | 0.0339 | 0.0450 | 58% |
| Mn–I | 3.027 | 1 | 0.0047 | 0.0090 | 0.0165 | 0.0243 | 0.0361 | 0.0480 | 55% |
| Mn–I | 3.036 | 1 | 0.0047 | 0.0092 | 0.0169 | 0.0249 | 0.0371 | 0.0493 | 51% |
| Mn–I | 3.076 | 1 | 0.0053 | 0.0115 | 0.0216 | 0.0320 | 0.0476 | 0.0634 | 43% |
| Sr–I | 3.242 | 1 | 0.0027 | 0.0041 | 0.0072 | 0.0105 | 0.0155 | 0.0206 | 78% |
| Sr–I | 3.252 | 1 | 0.0028 | 0.0043 | 0.0075 | 0.0109 | 0.0162 | 0.0215 | 79% |
| Sr–I | 3.252 | 1 | 0.0028 | 0.0043 | 0.0076 | 0.0111 | 0.0164 | 0.0218 | 76% |
| Sr–I | 3.264 | 1 | 0.0028 | 0.0045 | 0.0080 | 0.0116 | 0.0172 | 0.0229 | 76% |
| Sr–I | 3.269 | 1 | 0.0029 | 0.0046 | 0.0081 | 0.0118 | 0.0175 | 0.0233 | 78% |
| Sr–I | 3.274 | 1 | 0.0029 | 0.0047 | 0.0082 | 0.0120 | 0.0178 | 0.0236 | 75% |
| Sr–I | 3.301 | 1 | 0.0030 | 0.0050 | 0.0088 | 0.0129 | 0.0192 | 0.0255 | 71% |
| Sr–I | 3.306 | 1 | 0.0030 | 0.0050 | 0.0090 | 0.0131 | 0.0194 | 0.0258 | 72% |
| Sr–I | 3.312 | 1 | 0.0031 | 0.0051 | 0.0092 | 0.0134 | 0.0199 | 0.0265 | 73% |
| Sr–I | 3.328 | 1 | 0.0031 | 0.0054 | 0.0096 | 0.0141 | 0.0209 | 0.0278 | 68% |
| Sr–I | 3.336 | 1 | 0.0032 | 0.0056 | 0.0101 | 0.0148 | 0.0220 | 0.0293 | 69% |
| Sr–I | 3.338 | 1 | 0.0032 | 0.0055 | 0.0100 | 0.0146 | 0.0217 | 0.0289 | 67% |
| Sr–I | 3.341 | 1 | 0.0032 | 0.0057 | 0.0102 | 0.0150 | 0.0223 | 0.0296 | 68% |
| Sr–I | 3.342 | 1 | 0.0032 | 0.0055 | 0.0098 | 0.0144 | 0.0214 | 0.0284 | 68% |
| Sr–I | 3.343 | 1 | 0.0033 | 0.0058 | 0.0105 | 0.0155 | 0.0230 | 0.0305 | 68% |
| Sr–I | 3.350 | 1 | 0.0033 | 0.0058 | 0.0104 | 0.0153 | 0.0227 | 0.0302 | 67% |
| Sr–I | 3.352 | 1 | 0.0033 | 0.0058 | 0.0105 | 0.0154 | 0.0228 | 0.0304 | 68% |
| Sr–I | 3.352 | 1 | 0.0032 | 0.0057 | 0.0102 | 0.0150 | 0.0224 | 0.0297 | 67% |
| Sr–I | 3.355 | 1 | 0.0033 | 0.0060 | 0.0109 | 0.0160 | 0.0238 | 0.0316 | 65% |
| Sr–I | 3.355 | 1 | 0.0033 | 0.0059 | 0.0107 | 0.0158 | 0.0235 | 0.0312 | 68% |
| Sr–I | 3.357 | 1 | 0.0033 | 0.0059 | 0.0108 | 0.0159 | 0.0236 | 0.0313 | 67% |
| Sr–I | 3.366 | 1 | 0.0034 | 0.0062 | 0.0112 | 0.0165 | 0.0246 | 0.0327 | 69% |
| Sr–I | 3.370 | 1 | 0.0034 | 0.0063 | 0.0114 | 0.0169 | 0.0251 | 0.0333 | 67% |
| Sr–I | 3.392 | 1 | 0.0035 | 0.0067 | 0.0123 | 0.0182 | 0.0271 | 0.0360 | 62% |
| Sr–I | 3.575 | 1 | 0.0051 | 0.0128 | 0.0244 | 0.0362 | 0.0541 | 0.0721 | 37% |
| Sr–I | 3.596 | 1 | 0.0051 | 0.0131 | 0.0250 | 0.0372 | 0.0555 | 0.0739 | 26% |
| Sr–I | 3.639 | 1 | 0.0058 | 0.0154 | 0.0297 | 0.0442 | 0.0661 | 0.0881 | 26% |
| Sr–I | 3.653 | 1 | 0.0061 | 0.0168 | 0.0325 | 0.0484 | 0.0724 | 0.0964 | 21% |
| Sr–I | 3.659 | 1 | 0.0053 | 0.0144 | 0.0277 | 0.0412 | 0.0615 | 0.0819 | 19% |
| Sr–I | 3.666 | 1 | 0.0053 | 0.0141 | 0.0272 | 0.0404 | 0.0604 | 0.0805 | 16% |
| Sr–I | 3.671 | 1 | 0.0067 | 0.0196 | 0.0381 | 0.0569 | 0.0851 | 0.1133 | 15% |
| Sr–I | 3.697 | 1 | 0.0055 | 0.0150 | 0.0289 | 0.0430 | 0.0643 | 0.0857 | 14% |
| Ag–Ag | 3.356 | 1 | 0.0157 | 0.0660 | 0.1310 | 0.1962 | 0.2940 | 0.3920 | −17% |
| Ag–I | 2.718 | 1 | 0.0021 | 0.0030 | 0.0050 | 0.0072 | 0.0106 | 0.0140 | 88% |
| Ag–I | 2.719 | 1 | 0.0021 | 0.0030 | 0.0051 | 0.0073 | 0.0108 | 0.0143 | 88% |
| Ag–I | 2.726 | 1 | 0.0021 | 0.0031 | 0.0053 | 0.0076 | 0.0112 | 0.0149 | 87% |
| Ag–I | 2.730 | 1 | 0.0022 | 0.0031 | 0.0052 | 0.0076 | 0.0112 | 0.0148 | 87% |
| Ag–I | 2.755 | 1 | 0.0023 | 0.0034 | 0.0059 | 0.0086 | 0.0127 | 0.0168 | 86% |
| Ag–I | 2.768 | 1 | 0.0024 | 0.0035 | 0.0061 | 0.0089 | 0.0132 | 0.0174 | 86% |
| Ag–I | 2.771 | 1 | 0.0028 | 0.0052 | 0.0095 | 0.0140 | 0.0208 | 0.0277 | 87% |
| Ag–I | 2.772 | 1 | 0.0024 | 0.0036 | 0.0063 | 0.0091 | 0.0135 | 0.0179 | 85% |
| Ag–I | 2.775 | 1 | 0.0028 | 0.0053 | 0.0097 | 0.0142 | 0.0211 | 0.0280 | 87% |
| Ag–I | 2.804 | 1 | 0.0029 | 0.0054 | 0.0098 | 0.0144 | 0.0214 | 0.0284 | 86% |
| Ag–I | 2.806 | 1 | 0.0026 | 0.0043 | 0.0076 | 0.0112 | 0.0165 | 0.0220 | 78% |
| Ag–I | 2.816 | 1 | 0.0033 | 0.0073 | 0.0135 | 0.0200 | 0.0299 | 0.0397 | 82% |
| Ag–I | 2.820 | 1 | 0.0027 | 0.0047 | 0.0085 | 0.0124 | 0.0184 | 0.0245 | 81% |
| Ag–I | 2.830 | 1 | 0.0028 | 0.0048 | 0.0086 | 0.0127 | 0.0188 | 0.0250 | 77% |
| Ag–I | 2.834 | 1 | 0.0036 | 0.0084 | 0.0157 | 0.0233 | 0.0348 | 0.0463 | 75% |
| Ag–I | 2.839 | 1 | 0.0035 | 0.0077 | 0.0144 | 0.0214 | 0.0319 | 0.0424 | 78% |
| Ag–I | 2.847 | 1 | 0.0031 | 0.0058 | 0.0106 | 0.0157 | 0.0233 | 0.0310 | 81% |
| Ag–I | 2.852 | 1 | 0.0032 | 0.0063 | 0.0116 | 0.0172 | 0.0256 | 0.0340 | 72% |
| Ag–I | 2.880 | 1 | 0.0033 | 0.0065 | 0.0120 | 0.0178 | 0.0264 | 0.0352 | 82% |
| Ag–I | 2.895 | 1 | 0.0039 | 0.0090 | 0.0170 | 0.0252 | 0.0376 | 0.0500 | 80% |
| Ag–I | 2.917 | 1 | 0.0037 | 0.0084 | 0.0159 | 0.0235 | 0.0351 | 0.0467 | 67% |
| Ag–I | 2.937 | 1 | 0.0038 | 0.0087 | 0.0164 | 0.0243 | 0.0362 | 0.0482 | 67% |
| Ag–I | 2.938 | 1 | 0.0050 | 0.0139 | 0.0269 | 0.0400 | 0.0598 | 0.0796 | 80% |
| Ag–I | 2.941 | 1 | 0.0061 | 0.0189 | 0.0368 | 0.0549 | 0.0822 | 0.1095 | 78% |
| Ag–I | 2.942 | 1 | 0.0050 | 0.0142 | 0.0274 | 0.0408 | 0.0610 | 0.0813 | 80% |
| Ag–I | 2.951 | 1 | 0.0064 | 0.0205 | 0.0399 | 0.0596 | 0.0891 | 0.1188 | 77% |
| Ag–I | 2.962 | 1 | 0.0040 | 0.0090 | 0.0170 | 0.0252 | 0.0377 | 0.0501 | 77% |
| Ag–I | 2.977 | 1 | 0.0055 | 0.0161 | 0.0311 | 0.0464 | 0.0694 | 0.0924 | 61% |
| Ag–I | 2.978 | 1 | 0.0046 | 0.0117 | 0.0224 | 0.0333 | 0.0497 | 0.0662 | 60% |
| Ag–I | 2.991 | 1 | 0.0080 | 0.0284 | 0.0558 | 0.0833 | 0.1248 | 0.1663 | 80% |
| Ag–I | 3.000 | 1 | 0.0065 | 0.0209 | 0.0408 | 0.0609 | 0.0911 | 0.1214 | 55% |
| Ag–I | 3.100 | 1 | 0.0092 | 0.0330 | 0.0650 | 0.0972 | 0.1456 | 0.1940 | 37% |
| Ag–I | 3.115 | 1 | 0.0058 | 0.0171 | 0.0331 | 0.0494 | 0.0739 | 0.0985 | 54% |
| Ag–I | 3.341 | 1 | 0.0077 | 0.0256 | 0.0502 | 0.0750 | 0.1123 | 0.1497 | 27% |
| I–I | 2.822 | 1 | 0.0020 | 0.0032 | 0.0055 | 0.0080 | 0.0118 | 0.0157 | 95% |
| I–I | 2.823 | 1 | 0.0021 | 0.0034 | 0.0060 | 0.0088 | 0.0130 | 0.0172 | 93% |
| I–I | 2.823 | 1 | 0.0020 | 0.0032 | 0.0056 | 0.0081 | 0.0120 | 0.0159 | 95% |
| I–I | 2.828 | 1 | 0.0021 | 0.0036 | 0.0064 | 0.0093 | 0.0138 | 0.0183 | 93% |
| I–I | 3.029 | 1 | 0.0032 | 0.0072 | 0.0135 | 0.0200 | 0.0299 | 0.0398 | 83% |
| I–I | 3.029 | 1 | 0.0035 | 0.0086 | 0.0163 | 0.0241 | 0.0360 | 0.0479 | 79% |
| I–I | 3.087 | 1 | 0.0037 | 0.0092 | 0.0176 | 0.0261 | 0.0390 | 0.0519 | 81% |
| I–I | 3.088 | 1 | 0.0036 | 0.0087 | 0.0166 | 0.0246 | 0.0367 | 0.0488 | 84% |

Where a shell is narrow, a measurement sees its thermal σ² and the static variance of its lengths added together. By kind, and split at any gap of over 0.2 Å, these are:

| Pair | Contacts in the primitive cell | Mean length (Å) | Static variance (Å²) | Thermal σ² at 20 K (Å²) | At 300 K | Range of lengths (Å) | Range of σ² at 300 K |
| --- | --- | --- | --- | --- | --- | --- | --- |
| Mn–I | 24 | 2.923 | 0.0067 | 0.0039 | 0.0169 | 2.784 to 3.076 | 0.0081 to 0.0320 |
| Sr–I | 32 | 3.403 | 0.0211 | 0.0038 | 0.0215 | 3.242 to 3.697 | 0.0105 to 0.0569 |
| Ag–Ag | 1 | 3.356 | 0.0000 | 0.0157 | 0.1962 | 3.356 to 3.356 | 0.1962 to 0.1962 |
| Ag–I from 2.72 Å | 33 | 2.870 | 0.0110 | 0.0039 | 0.0277 | 2.718 to 3.115 | 0.0072 to 0.0972 |
| Ag–I from 3.34 Å | 1 | 3.341 | 0.0000 | 0.0077 | 0.0750 | 3.341 to 3.341 | 0.0750 to 0.0750 |
| I–I from 2.82 Å | 4 | 2.824 | 0.0000 | 0.0020 | 0.0085 | 2.822 to 2.828 | 0.0080 to 0.0093 |
| I–I from 3.03 Å | 4 | 3.058 | 0.0009 | 0.0035 | 0.0237 | 3.029 to 3.088 | 0.0200 to 0.0261 |

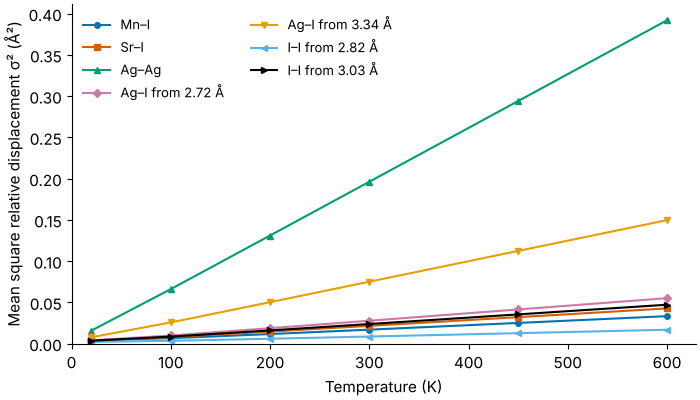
The mean σ² of each kind of near contact in S15. A stiff bond has a small value that rises slowly.

#### Pair distribution

Every pair within 13.5 Å adds a Gaussian of variance σ² at its distance. With ρᵢⱼ(r) the pairs of two elements per Å and per atom, each counted from both of its atoms, ρ the atoms per Å³ and w an element's weight, G(r) = Σ wᵢ·wⱼ·ρᵢⱼ(r)/(⟨w⟩²·r) − 4πr·ρ. Here ρ = 1/35.461. For X-rays w is taken as the atomic number, and for neutrons it is the natural element's scattering length in pymatgen's table. That length is negative for Mn, whose pairs with the other elements give negative peaks. At 300 K, in 1/Å²:

| r (Å) | X-rays | neutrons |
| --- | --- | --- |
| 1.20 | −0.43 | −0.43 |
| 1.30 | −0.46 | −0.46 |
| 1.40 | −0.50 | −0.50 |
| 1.50 | −0.53 | −0.53 |
| 1.60 | −0.57 | −0.57 |
| 1.70 | −0.60 | −0.60 |
| 1.80 | −0.64 | −0.64 |
| 1.90 | −0.67 | −0.67 |
| 2.00 | −0.71 | −0.71 |
| 2.10 | −0.74 | −0.74 |
| 2.20 | −0.78 | −0.78 |
| 2.30 | −0.81 | −0.81 |
| 2.40 | −0.83 | −0.82 |
| 2.50 | −0.79 | −0.78 |
| 2.60 | −0.46 | −0.44 |
| 2.70 | 0.43 | 0.23 |
| 2.80 | 1.09 | 0.33 |
| 2.90 | 0.79 | −0.20 |
| 3.00 | 0.19 | −0.56 |
| 3.10 | −0.13 | −0.40 |
| 3.20 | −0.10 | 0.25 |
| 3.30 | −0.02 | 0.73 |
| 3.40 | −0.25 | 0.44 |
| 3.50 | −0.56 | −0.14 |
| 3.60 | −0.67 | −0.40 |
| 3.70 | −0.51 | −0.28 |
| 3.80 | −0.05 | 0.15 |
| 3.90 | 0.63 | 0.83 |
| 4.00 | 1.30 | 1.52 |
| 4.10 | 1.62 | 1.89 |
| 4.20 | 1.55 | 1.88 |
| 4.30 | 1.30 | 1.74 |
| 4.40 | 1.02 | 1.48 |
| 4.50 | 0.65 | 1.02 |
| 4.60 | 0.25 | 0.43 |
| 4.70 | −0.08 | −0.09 |
| 4.80 | −0.30 | −0.46 |
| 4.90 | −0.44 | −0.70 |
| 5.00 | −0.56 | −0.88 |
| 5.10 | −0.66 | −1.03 |
| 5.20 | −0.75 | −1.13 |
| 5.30 | −0.82 | −1.12 |
| 5.40 | −0.82 | −0.95 |
| 5.50 | −0.71 | −0.64 |
| 5.60 | −0.50 | −0.25 |
| 5.70 | −0.27 | 0.07 |
| 5.80 | −0.10 | 0.24 |
| 5.90 | −0.07 | 0.19 |
| 6.00 | −0.17 | 0.00 |
| 6.10 | −0.26 | −0.19 |
| 6.20 | −0.23 | −0.28 |
| 6.30 | −0.12 | −0.30 |
| 6.40 | −0.02 | −0.32 |
| 6.50 | −0.01 | −0.34 |
| 6.60 | −0.05 | −0.37 |
| 6.70 | −0.05 | −0.35 |
| 6.80 | 0.06 | −0.18 |
| 6.90 | 0.27 | 0.18 |
| 7.00 | 0.51 | 0.65 |
| 7.10 | 0.69 | 1.04 |
| 7.20 | 0.77 | 1.21 |
| 7.30 | 0.78 | 1.17 |
| 7.40 | 0.70 | 0.99 |
| 7.50 | 0.52 | 0.68 |
| 7.60 | 0.28 | 0.30 |
| 7.70 | 0.06 | −0.05 |
| 7.80 | −0.07 | −0.27 |
| 7.90 | −0.11 | −0.33 |
| 8.00 | −0.09 | −0.28 |

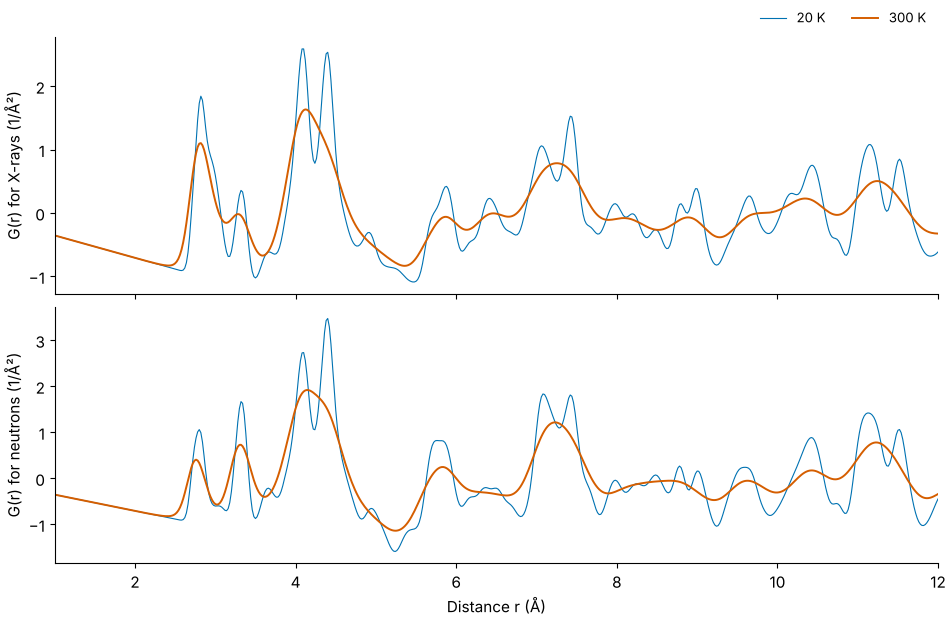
The reduced pair distribution function of S15 at 20 and 300 K, weighted for X-rays and for neutrons. The peaks' widths come from harmonic vibration alone, with no instrument's blur.

#### Kinetic energies and isotopes

An atom's kinetic energy K is half of its share of every mode's energy, and its mean force constant is its mass times its mean square angular frequency. K exceeds the classical 3kT/2 by an amount that, when hot, goes as the force constant over the mass, so among one element's sites the stiffest draws the heavy isotopes most. Modes too soft to count elsewhere are given their classical energy here. For a nominal isotope one unit heavier than the element's mean mass m, whether or not it has one, ln β = (K/kT − 3/2)/(m + 1), to first order in the mass. For the first site below at 300 K that is (40.058/25.852 − 1.5)/(54.94 + 1) = 0.89×10⁻³. Between two phases at equilibrium the difference of their 1000 ln β is the vibrational part of the fractionation, per thousand. In the heaviest elements the nucleus's size matters more.

| Element | Atoms | Nearest neighbour (Å) | K at 20 K (meV) | K at 300 K | K at 600 K | Force constant (N/m) | 1000 ln β at 300 K | At 600 K |
| --- | --- | --- | --- | --- | --- | --- | --- | --- |
| Mn | 1 | 2.784 | 11.420 | 40.058 | 78.201 | 56 | 0.89 | 0.22 |
| Mn | 1 | 2.787 | 11.395 | 40.062 | 78.203 | 56 | 0.89 | 0.22 |
| Mn | 1 | 2.820 | 11.323 | 40.016 | 78.179 | 54 | 0.86 | 0.22 |
| Mn | 1 | 2.797 | 11.463 | 40.064 | 78.204 | 57 | 0.89 | 0.22 |
| Sr | 1 | 3.264 | 9.403 | 39.622 | 77.980 | 59 | 0.37 | 0.09 |
| Sr | 1 | 3.242 | 9.442 | 39.636 | 77.987 | 60 | 0.37 | 0.09 |
| Sr | 1 | 3.301 | 9.339 | 39.605 | 77.971 | 58 | 0.36 | 0.09 |
| Sr | 1 | 3.252 | 9.304 | 39.609 | 77.973 | 58 | 0.36 | 0.09 |
| Ag | 1 | 2.726 | 6.698 | 39.279 | 77.807 | 43 | 0.18 | 0.04 |
| Ag | 1 | 2.820 | 6.235 | 39.174 | 77.755 | 34 | 0.14 | 0.04 |
| Ag | 1 | 2.895 | 5.751 | 39.093 | 77.714 | 27 | 0.11 | 0.03 |
| Ag | 1 | 2.730 | 6.727 | 39.297 | 77.817 | 45 | 0.18 | 0.05 |
| Ag | 1 | 2.719 | 6.586 | 39.273 | 77.805 | 43 | 0.18 | 0.04 |
| Ag | 1 | 2.718 | 6.613 | 39.274 | 77.805 | 43 | 0.18 | 0.04 |
| Ag | 1 | 2.772 | 6.608 | 39.238 | 77.787 | 40 | 0.16 | 0.04 |
| Ag | 1 | 2.768 | 6.659 | 39.251 | 77.793 | 41 | 0.17 | 0.04 |
| I | 1 | 2.755 | 7.764 | 39.380 | 77.858 | 61 | 0.18 | 0.05 |
| I | 1 | 2.726 | 7.815 | 39.379 | 77.858 | 61 | 0.18 | 0.05 |
| I | 1 | 2.823 | 6.556 | 39.225 | 77.781 | 45 | 0.14 | 0.03 |
| I | 1 | 2.718 | 7.787 | 39.378 | 77.857 | 61 | 0.18 | 0.05 |
| I | 1 | 2.784 | 7.269 | 39.299 | 77.817 | 53 | 0.16 | 0.04 |
| I | 1 | 2.830 | 7.168 | 39.273 | 77.804 | 50 | 0.15 | 0.04 |
| I | 1 | 2.823 | 7.557 | 39.368 | 77.852 | 60 | 0.18 | 0.04 |
| I | 1 | 2.772 | 7.497 | 39.336 | 77.836 | 56 | 0.17 | 0.04 |
| I | 1 | 2.836 | 7.498 | 39.320 | 77.828 | 55 | 0.16 | 0.04 |
| I | 1 | 2.859 | 7.711 | 39.352 | 77.844 | 58 | 0.17 | 0.04 |
| I | 1 | 2.730 | 7.873 | 39.391 | 77.864 | 62 | 0.19 | 0.05 |
| I | 1 | 2.804 | 7.701 | 39.364 | 77.850 | 59 | 0.18 | 0.04 |
| I | 1 | 2.852 | 6.939 | 39.229 | 77.782 | 46 | 0.14 | 0.03 |
| I | 1 | 2.787 | 7.243 | 39.293 | 77.815 | 52 | 0.16 | 0.04 |
| I | 1 | 2.828 | 7.746 | 39.395 | 77.866 | 62 | 0.19 | 0.05 |
| I | 1 | 2.828 | 6.977 | 39.264 | 77.800 | 49 | 0.15 | 0.04 |
| I | 1 | 2.768 | 7.537 | 39.343 | 77.840 | 57 | 0.17 | 0.04 |
| I | 1 | 2.719 | 7.881 | 39.393 | 77.865 | 62 | 0.19 | 0.05 |
| I | 1 | 2.823 | 7.136 | 39.322 | 77.829 | 55 | 0.16 | 0.04 |
| I | 1 | 2.820 | 7.276 | 39.281 | 77.808 | 51 | 0.15 | 0.04 |
| I | 1 | 2.820 | 7.270 | 39.290 | 77.813 | 52 | 0.15 | 0.04 |
| I | 1 | 2.917 | 6.974 | 39.243 | 77.789 | 47 | 0.14 | 0.04 |
| I | 1 | 2.823 | 7.354 | 39.323 | 77.829 | 55 | 0.16 | 0.04 |
| I | 1 | 2.937 | 7.454 | 39.298 | 77.817 | 52 | 0.16 | 0.04 |
| I | 1 | 2.844 | 7.541 | 39.323 | 77.829 | 55 | 0.16 | 0.04 |
| I | 1 | 2.860 | 7.526 | 39.320 | 77.828 | 55 | 0.16 | 0.04 |
| I | 1 | 2.822 | 7.223 | 39.332 | 77.834 | 56 | 0.17 | 0.04 |
| I | 1 | 2.771 | 7.474 | 39.321 | 77.828 | 55 | 0.16 | 0.04 |
| I | 1 | 2.806 | 7.058 | 39.268 | 77.802 | 49 | 0.15 | 0.04 |
| I | 1 | 2.797 | 7.365 | 39.309 | 77.822 | 54 | 0.16 | 0.04 |
| I | 1 | 2.775 | 7.433 | 39.315 | 77.825 | 54 | 0.16 | 0.04 |
| I | 1 | 2.822 | 7.321 | 39.317 | 77.827 | 54 | 0.16 | 0.04 |

### Limits

As a test, six supercells were drawn from the harmonic phonons' own distribution of displacements, with zero-point motion. This is the rms force that the harmonic constants miss in them, as a share of the whole, at the first of 100, 300 and 600 K where it passes 40%. A large share need not shift an element's mean frequency much.

| T (K) | All atoms of S15 | Mn | Sr | Ag | I |
| --- | --- | --- | --- | --- | --- |
| 100 | 30% | 24% | 22% | 43% | 27% |
| 300 | 52% | 45% | 35% | 71% | 48% |

The motion is harmonic, so the peaks are symmetric. These values have no error bar of their own. For these phonons DFT's structure of S15 was relaxed afresh in the learned potential, which changed it by −1.6% in volume and up to 0.33 Å in an atom's place. The phonons are those of the result, which can differ from the search's structure too. With the force constants interpolated between the supercell's own wave vectors, S15 has imaginary modes down to 0.32i THz, which are left out of any sum that meets them. At q = (−2/11, −1/11, 1/11) in the conventional cell's reciprocal axes, interpolation gives 0.32i THz, and a supercell that holds that wave vector gives 0.34 THz. So that mode is an artefact of the interpolation. False softness tends to overstate the atoms' thermal motion, and makes other values that hang on the lowest modes less sure. The potential has no spins, so magnetic order, its heat capacity and its coupling to the lattice are left out. In S15 52% of the rms force at 300 K isn't harmonic, so its values at that temperature and above are rough. For Ag in S15 43% of the rms force isn't harmonic at 100 K, so that element's motion is rough from there. No separate long-range electric term is added to the phonons, so the splitting of longitudinal from transverse optical modes is missing at Γ and rough near it. The Ag–I shell has no clear end, as the next distance after 3.341 Å is 3.613 Å.

## Optical properties of SrMnAg2I8 in polymorph S15

It is one ordered structure, in space group P1.

#### Set-up

The cell has 48 atoms, and these vectors in Å, which fix the axes x, y and z and all fractional coordinates: a₁ = (4.4717, -0.0006, -0.0003); a₂ = (0.0404, 17.4818, -0.0055); a₃ = (0.4000, 3.4308, 22.1217). The ground state is that of r²SCAN+rVV10 in VASP, at 600 eV on a 5×2×1 mesh, with 476 valence electrons. A Hubbard U − J of 1.8 eV on the d shell of Mn is added, as calculated in VASP for this composition, chosen within the range tried to match HSE06's moment, and the structure is kept as it was relaxed, without a U and with the relaxation's own spins. The spins are in the lowest collinear order that was found for a cell of 48 atoms, with opposed sublattices.

```
       N       E                     dE             d eps       ncg     rms          rms(c)
DAV:   1     0.675835215048E+04    0.67584E+04   -0.22655E+05  7830   0.175E+03
DAV:   2     0.239386624419E+03   -0.65190E+04   -0.62670E+04 10590   0.846E+02
DAV:   3    -0.102268153773E+04   -0.12621E+04   -0.11946E+04 13635   0.385E+02
DAV:   4    -0.122006370115E+04   -0.19738E+03   -0.18073E+03 12975   0.125E+02
DAV:   5    -0.126347153061E+04   -0.43408E+02   -0.39783E+02 13635   0.603E+01
DAV:   6    -0.127521841539E+04   -0.11747E+02   -0.11254E+02 13140   0.238E+01    0.580E+01
DAV:   7    -0.110087650239E+04    0.17434E+03   -0.44717E+02 11790   0.110E+02    0.419E+01
DAV:   8    -0.110050953124E+04    0.36697E+00   -0.13184E+02 12825   0.106E+02    0.326E+01
DAV:   9    -0.110273836820E+04   -0.22288E+01   -0.12785E+01 12315   0.171E+01    0.264E+01
DAV:  10    -0.110534794055E+04   -0.26096E+01   -0.54697E+00 12240   0.367E+01    0.156E+01
DAV:  11    -0.110498233180E+04    0.36561E+00   -0.85507E+00 12300   0.439E+01    0.942E+00
DAV:  12    -0.110546933929E+04   -0.48701E+00   -0.33614E+00 12060   0.136E+01    0.672E+00
DAV:  13    -0.110550421715E+04   -0.34878E-01   -0.38591E-01 13560   0.258E+00    0.665E+00
DAV:  14    -0.110551638813E+04   -0.12171E-01   -0.18789E-02 12270   0.697E-01    0.658E+00
DAV:  15    -0.110558827487E+04   -0.71887E-01   -0.25126E-01  9555   0.626E+00    0.463E+00
DAV:  16    -0.110576225595E+04   -0.17398E+00   -0.85091E-01 12120   0.679E+00    0.483E+00
DAV:  17    -0.110560756651E+04    0.15469E+00   -0.22165E-01 11190   0.639E+00    0.346E+00
DAV:  18    -0.110558897721E+04    0.18589E-01   -0.25238E-01 13170   0.234E+00    0.239E+00
DAV:  19    -0.110558503284E+04    0.39444E-02   -0.17040E-02 12735   0.113E+00    0.199E+00
DAV:  20    -0.110556765874E+04    0.17374E-01   -0.22795E-02 12195   0.231E+00    0.128E+00
DAV:  21    -0.110555875731E+04    0.89014E-02   -0.71726E-02 12375   0.285E+00    0.434E-01
DAV:  22    -0.110556010433E+04   -0.13470E-02   -0.22895E-02 11415   0.412E-01    0.504E-01
DAV:  23    -0.110555956459E+04    0.53974E-03   -0.32736E-03 12330   0.546E-01    0.468E-01
DAV:  24    -0.110555832652E+04    0.12381E-02   -0.23655E-03 11625   0.710E-01    0.211E-01
DAV:  25    -0.110555808628E+04    0.24023E-03   -0.27487E-03 12630   0.227E-01    0.133E-01
DAV:  26    -0.110555821114E+04   -0.12485E-03   -0.58279E-04 11850   0.192E-01    0.186E-01
DAV:  27    -0.110555821829E+04   -0.71475E-05   -0.25865E-04 11160   0.939E-02    0.227E-01
DAV:  28    -0.110555808405E+04    0.13423E-03   -0.50341E-04 11475   0.271E-01    0.688E-02
DAV:  29    -0.110555814751E+04   -0.63460E-04   -0.57055E-04 12150   0.123E-01    0.448E-02
DAV:  30    -0.110555815207E+04   -0.45594E-05   -0.15563E-05  4980   0.270E-02
   1 F= -.11055582E+04 E0= -.11055582E+04  d E =-.522487E-18  mag=    -0.0000
```

Its density was then held while many empty bands were found on other meshes. ε₂ is the sum of the squared dipoles of all the vertical transitions at each energy, broadened by Gaussians of 0.1 eV, since tetrahedra need too much memory in so large a cell. This treats electrons and holes as independent, so it has no excitons, no local fields and no transitions that need a phonon. These are the optical run's main settings.

```
ENCUT = 600
NBANDS = 708
ISMEAR = 0
SIGMA = 0.1
ISPIN = 2
LDAU = True
LDAUL = 2 -1 -1 -1
LDAUU = 1.8 0.0 0.0 0.0
METAGGA = R2SCAN
LUSE_VDW = True
BPARAM = 11.95
CPARAM = 0.0093
ICHARG = 11
LOPTICS = True
OMEGAMAX = 120
NEDOS = 12001
CSHIFT = 1e-06
```

#### Convergence

Both meshes are moved off Γ by half a step, along each axis that has more than one point. A point that lies right on a light band's edge gives that edge too much weight, and here the edge is at Γ.

On the 4×1×1 mesh VASP's real part begins with the static tensor:

```
  frequency dependent      REAL DIELECTRIC FUNCTION (independent particle, no local field effects) density-density
     E(ev)        X           Y           Z
    0.000000    5.682641   10.556927    4.764363
```

On the 5×1×1 mesh VASP's real part begins with the static tensor:

```
  frequency dependent      REAL DIELECTRIC FUNCTION (independent particle, no local field effects) density-density
     E(ev)        X           Y           Z
    0.000000    5.711034   10.549417    4.765821
```

| Mesh | Distinct points | Bands | Complete to (eV) | Least direct gap (eV) | ε₁(0) along x | Along y | Along z | Mean |
| --- | --- | --- | --- | --- | --- | --- | --- | --- |
| 4×1×1 | 2 | 720 | 22.48 | 1.004 | 5.681 | 10.547 | 4.763 | 6.997 |
| 5×1×1 | 3 | 720 | 22.41 | 0.979 | 5.709 | 10.537 | 4.765 | 7.004 |

A run is complete up to its top band's lowest level, measured from the valence top. VASP rounds the number of bands up to suit its processors, so two meshes can have unlike numbers. The finer mesh is the one used from here on. As a check, the static limit was also summed directly from the dipoles at the mesh's points, as ε = 1 + (8π e²/V) Σ w r²/ΔE, where r² is the squared dipole as a mean over x, y and z, with e² = 14.400 eV Å, V = 1729.41 Å³ and w each point's weight with its spins. That gives 7.004, against 7.009 from VASP. Up to 20 eV, where both runs are complete, this sum is 6.928 on the coarser mesh and 6.935 on the finer. The table shows how this sum and the oscillator strengths build up with the transitions' energy.

| Up to (eV) | ε₁(0) so far | Electrons' worth of strength |
| --- | --- | --- |
| 1 | 1.004 | 0.01 |
| 2 | 2.727 | 5.87 |
| 3 | 3.467 | 11.09 |
| 4 | 3.676 | 14.46 |
| 5 | 4.173 | 27.29 |
| 6 | 4.732 | 48.64 |
| 7 | 5.369 | 82.38 |
| 8 | 5.854 | 116.35 |
| 10 | 6.415 | 172.00 |
| 12 | 6.688 | 212.67 |
| 14 | 6.809 | 237.82 |
| 16 | 6.874 | 255.84 |
| 18 | 6.912 | 269.58 |
| 20 | 6.935 | 279.86 |
| 22 | 6.954 | 290.45 |
| 24 | 6.984 | 310.21 |
| 26 | 6.993 | 317.45 |
| 28 | 6.996 | 320.29 |
| 30 | 6.998 | 321.80 |
| all | 7.004 | 339.72 |

A complete set of bands would give about the cell's 476 electrons, so 136 are missing, all in transitions above 22.41 eV. One electron's strength at the energy ΔE adds (4π e² ħ²/mV)/ΔE² = 0.80 eV²/ΔE² to the static permittivity. So the permittivity here is too low, by at most 136 × 0.80/22.41² = 0.22, and by less as far as those transitions lie higher.

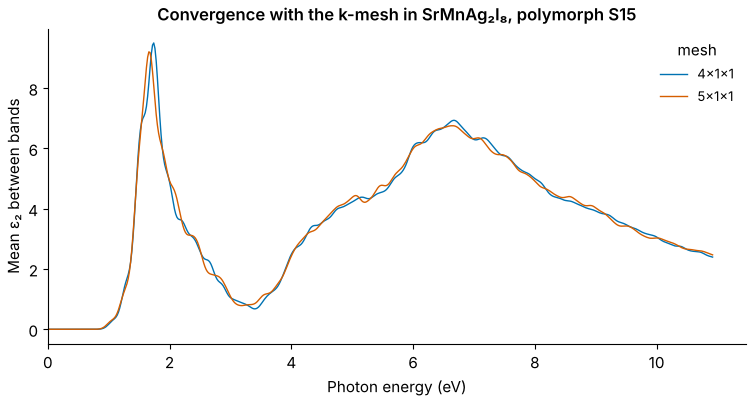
The mean ε₂ of transitions between bands on each k-mesh, as calculated, with no shift and no further smoothing.

#### The gap

The band edges were sought on the finer mesh and in a further run at the held density, at Γ and at the points where the band edges lay without a U. These are VASP's levels in eV round the gap, where the edges and the least direct gap lie.

```
 spin component 2
 k-point     2 :       0.0000    0.0000    0.0000
  band No.  band energies     occupation
    237       2.6907      1.00000
    238       2.7575      1.00000
    239       3.6940      0.00000
    240       3.9439      0.00000
 spin component 1
 k-point     2 :       0.0000    0.0000    0.0000
  band No.  band energies     occupation
    237       2.6897      1.00000
    238       2.7127      1.00000
    239       3.6939      0.00000
    240       3.9445      0.00000
```

So r²SCAN+rVV10+U has the valence top at Γ, spin 2 and the conduction bottom at Γ, spin 1, and its gap is 3.6939 − 2.7575 = 0.936 eV. The least direct gap is 0.936 eV, at Γ, spin 2.

A semilocal functional tends to make gaps too narrow, so the levels were calculated again in the hybrid HSE06, with no U. A gap needs fewer k-points than a spectrum does. It was run at 500 eV on a 3×1×1 mesh, with the points where the band edges lay without a U added at no weight where the mesh lacks them. r²SCAN+U was run first with the same settings and no rVV10, to give the starting orbitals and a gap to compare with.

```
 spin component 1
 k-point     1 :       0.0000    0.0000    0.0000
  band No.  band energies     occupation
    237       2.7010      1.00000
    238       2.7181      1.00000
    239       3.7013      0.00000
    240       3.9430      0.00000
 k-point     2 :       0.3333    0.0000    0.0000
  band No.  band energies     occupation
    237       2.5523      1.00000
    238       2.5984      1.00000
    239       3.8813      0.00000
    240       4.0940      0.00000
 spin component 2
 k-point     1 :       0.0000    0.0000    0.0000
  band No.  band energies     occupation
    237       2.6978      1.00000
    238       2.7685      1.00000
    239       3.7014      0.00000
    240       3.9427      0.00000
 k-point     2 :       0.3333    0.0000    0.0000
  band No.  band energies     occupation
    237       2.6482      1.00000
    238       2.6739      1.00000
    239       3.8812      0.00000
    240       4.0942      0.00000
```

Its gap is 3.7013 − 2.7685 = 0.933 eV, and its least direct gap among these few points 0.933 eV. The hybrid then took these settings and cycles.

```
ENCUT = 500
NBANDS = 255
ISPIN = 2
GGA = PE
LHFCALC = True
HFSCREEN = 0.20787
PRECFOCK = Fast
```

```
       N       E                     dE             d eps       ncg     rms          rms(c)
DAV:   1    -0.176918719537E+03   -0.17692E+03   -0.58178E+00  3375   0.153E+01    0.411E+00
DAV:   2    -0.177087949720E+03   -0.16923E+00   -0.14901E+00  3585   0.448E+00    0.628E+00
DAV:   3    -0.177096432414E+03   -0.84827E-02   -0.16949E-01  3615   0.255E+00    0.802E+00
DAV:   4    -0.177092181882E+03    0.42505E-02   -0.39109E-02  3675   0.140E+00    0.695E+00
DAV:   5    -0.177090865349E+03    0.13165E-02   -0.80476E-03  2460   0.580E-01    0.533E+00
DAV:   6    -0.177090313148E+03    0.55220E-03   -0.42473E-03  1680   0.360E-01    0.409E+00
DAV:   7    -0.177089890837E+03    0.42231E-03   -0.77981E-04  1200   0.258E-01
   1 F= -.17708989E+03 E0= -.17708989E+03  d E =-.297491E-56  mag=    -0.0000
```

These are its levels at every point that was run.

```
 spin component 1
 k-point     1 :       0.0000    0.0000    0.0000
  band No.  band energies     occupation
    237       2.2928      1.00000
    238       2.3167      1.00000
    239       3.8356      0.00000
    240       4.1003      0.00000
 k-point     2 :       0.3333    0.0000    0.0000
  band No.  band energies     occupation
    237       2.1427      1.00000
    238       2.1756      1.00000
    239       4.0311      0.00000
    240       4.2587      0.00000
 spin component 2
 k-point     1 :       0.0000    0.0000    0.0000
  band No.  band energies     occupation
    237       2.2839      1.00000
    238       2.3693      1.00000
    239       3.8356      0.00000
    240       4.1003      0.00000
 k-point     2 :       0.3333    0.0000    0.0000
  band No.  band energies     occupation
    237       2.2385      1.00000
    238       2.2702      1.00000
    239       4.0310      0.00000
    240       4.2589      0.00000
```

The valence top lies at Γ in spin 2 and the conduction bottom at Γ in spin 1, so the gap is 3.8356 − 2.3693 = 1.466 eV. Among these points the least direct gap is 1.466 eV, at Γ. At the same settings the hybrid thus changes the gap by +0.533 eV. Those settings, with no rVV10, a lower cutoff and fewer points, take the gap from r²SCAN+rVV10+U's 0.936 to 0.933 eV, which no error bar here covers. Against the gap of the spectrum's own bands, HSE06's lies 1.4663 − 0.9364 = 0.5299 eV higher. Moving all their empty levels up by that puts their least direct gap at 0.936 + 0.530 = 1.47 eV.

These are the gaps within each spin, from the levels of those two runs.

| Spin | r²SCAN+U (eV) | HSE06 (eV) | Change |
| --- | --- | --- | --- |
| 1 | 0.983 | 1.519 | +0.536 |
| 2 | 0.933 | 1.466 | +0.533 |

For an error bar both were run again on a 2×1×1 mesh. First r²SCAN+U, then HSE06:

```
 spin component 2
 k-point     1 :       0.0000    0.0000    0.0000
  band No.  band energies     occupation
    237       2.7101      1.00000
    238       2.7781      1.00000
    239       3.7106      0.00000
    240       3.9580      0.00000
 spin component 1
 k-point     1 :       0.0000    0.0000    0.0000
  band No.  band energies     occupation
    237       2.7110      1.00000
    238       2.7333      1.00000
    239       3.7106      0.00000
    240       3.9583      0.00000
```

```
 spin component 2
 k-point     1 :       0.0000    0.0000    0.0000
  band No.  band energies     occupation
    237       2.2936      1.00000
    238       2.3798      1.00000
    239       3.8481      0.00000
    240       4.1208      0.00000
```

Here the gaps are 3.7106 − 2.7781 = 0.933 eV and 3.8481 − 2.3798 = 1.468 eV, so the hybrid's change is +0.536 eV. HSE06's gaps on the two meshes differ by |1.4663 − 1.4683| = 0.0020 eV.

Heavy atoms' orbitals make up part of the band edges, so r²SCAN+U was also run with spinors and spin–orbit coupling, self-consistently on a 3×1×1 mesh with the points where the band edges lay without a U added, and with the spins along z. Without the coupling it gave edges that are already printed above. These are the edges with it, where each level holds one electron.

```
 k-point     1 :       0.0000    0.0000    0.0000
  band No.  band energies     occupation
    473       2.8200      1.00000
    474       2.8405      1.00000
    475       2.8486      1.00000
    476       2.8829      1.00000
    477       3.7546      0.00000
    478       3.7551      0.00000
    479       3.9869      0.00000
    480       3.9876      0.00000
```

The gap goes from 3.7013 − 2.7685 = 0.933 eV to 3.7546 − 2.8829 = 0.872 eV, a change of -0.061 eV. Added to HSE06's gap, that gives 1.41 eV. The spectrum below leaves the coupling out.

#### Which transitions are allowed

A transition's oscillator strength along an axis is f = ΔE |r|² / (ħ²/2m), with r the dipole between its two states, read from VASP's file WAVEDER. It is added up over degenerate levels, for one spin. ħ²/2m is 3.810 eV Å². Here and below, physical constants are CODATA's. V1 is the highest filled band and C1 the lowest empty one. Here a transition counts as allowed if f reaches 0.05 along some axis, as forbidden if it stays under 0.001, and as weak in between. These are the lowest at the points of the further run, among those from at most the 11 highest filled bands to at most the 7 lowest empty ones, with r²SCAN+rVV10+U's own energies.

At (0.1, 0, 0):

| ΔE (eV) | Spin | From | To | r² along x, y, z (Å²) | f along x | f along y | f along z | Kind |
| --- | --- | --- | --- | --- | --- | --- | --- | --- |
| 0.978 | 2 | V1 (I p 67% and Ag d 23%) | C1 (I p 85%) | 0.0136, 0.1005, 0.0412 | 0.0035 | 0.0258 | 0.0106 | weak |
| 1.028 | 1 | V1 (I p 72% and Ag d 24%) | C1 (I p 85%) | 0.0025, 0.1042, 0.1013 | 0.0007 | 0.0281 | 0.0273 | weak |
| 1.050 | 2 | V2 (I p 73% and Ag d 20%) | C1 (I p 85%) | 0.0364, 0.1368, 0.1949 | 0.0100 | 0.0377 | 0.0537 | allowed |
| 1.062 | 1 | V2 (I p 71% and Ag d 25%) | C1 (I p 85%) | 0.0044, 0.0877, 0.1568 | 0.0012 | 0.0245 | 0.0437 | weak |
| 1.076 | 2 | V3 (I p 77% and Ag d 16%) | C1 (I p 85%) | 0.0012, 0.0569, 0.0024 | 0.0003 | 0.0161 | 0.0007 | weak |
| 1.120 | 1 | V3 (I p 73%, Ag d 14% and Mn d 11%) | C1 (I p 85%) | 0.0393, 0.0607, 0.0098 | 0.0115 | 0.0178 | 0.0029 | weak |
| 1.157 | 1 | V4 (I p 74% and Ag d 22%) | C1 (I p 85%) | 0.0133, 0.0588, 0.1285 | 0.0040 | 0.0179 | 0.0390 | weak |
| 1.185 | 2 | V4 (I p 76% and Ag d 21%) | C1 (I p 85%) | 0.0308, 0.0442, 0.1093 | 0.0096 | 0.0137 | 0.0340 | weak |
| 1.227 | 2 | V1 (I p 67% and Ag d 23%) | C2 (I p 86%) | 0.0300, 1.5638, 0.0109 | 0.0097 | 0.5035 | 0.0035 | allowed |
| 1.245 | 1 | V5 (I p 72% and Ag d 25%) | C1 (I p 85%) | 0.0697, 0.1425, 0.0112 | 0.0228 | 0.0466 | 0.0037 | weak |
| 1.248 | 2 | V5 (I p 72%, Ag d 15% and Mn d 12%) | C1 (I p 85%) | 0.0061, 0.0167, 0.0629 | 0.0020 | 0.0054 | 0.0206 | weak |
| 1.277 | 1 | V1 (I p 72% and Ag d 24%) | C2 (I p 86%) | 0.0301, 1.1064, 0.0318 | 0.0101 | 0.3707 | 0.0107 | allowed |

At Γ:

| ΔE (eV) | Spin | From | To | r² along x, y, z (Å²) | f along x | f along y | f along z | Kind |
| --- | --- | --- | --- | --- | --- | --- | --- | --- |
| 0.937 | 2 | V1 (I p 68% and Ag d 20%) | C1 (I p 84%) | 0.0043, 0.0965, 0.0164 | 0.0010 | 0.0237 | 0.0040 | weak |
| 0.981 | 1 | V1 (I p 74% and Ag d 18%) | C1 (I p 84%) | 0.0002, 0.0019, 0.0292 | 0.0001 | 0.0005 | 0.0075 | weak |
| 1.003 | 2 | V2 (I p 72% and Ag d 24%) | C1 (I p 84%) | 0.0152, 0.2213, 0.2596 | 0.0040 | 0.0583 | 0.0684 | allowed |
| 1.004 | 1 | V2 (I p 68% and Ag d 30%) | C1 (I p 84%) | 0.0089, 0.4172, 0.3748 | 0.0023 | 0.1100 | 0.0988 | allowed |
| 1.055 | 2 | V3 (I p 76% and Ag d 18%) | C1 (I p 84%) | 0.0091, 0.0662, 0.0445 | 0.0025 | 0.0183 | 0.0123 | weak |
| 1.071 | 1 | V3 (I p 73% and Ag d 20%) | C1 (I p 84%) | 0.0157, 0.0274, 0.0172 | 0.0044 | 0.0077 | 0.0048 | weak |
| 1.124 | 2 | V4 (I p 74% and Ag d 23%) | C1 (I p 84%) | 0.0313, 0.0816, 0.1073 | 0.0092 | 0.0241 | 0.0316 | weak |
| 1.133 | 1 | V4 (I p 77% and Ag d 20%) | C1 (I p 84%) | 0.1012, 0.0472, 0.0588 | 0.0301 | 0.0140 | 0.0175 | weak |
| 1.186 | 2 | V1 (I p 68% and Ag d 20%) | C2 (I p 85%) | 0.0283, 1.3892, 0.0090 | 0.0088 | 0.4326 | 0.0028 | allowed |
| 1.198 | 1 | V5 (I p 72% and Ag d 25%) | C1 (I p 84%) | 0.0858, 0.0141, 0.0006 | 0.0270 | 0.0044 | 0.0002 | weak |
| 1.210 | 2 | V5 (I p 74% and Ag d 14%) | C1 (I p 84%) | 0.1562, 0.0302, 0.0012 | 0.0496 | 0.0096 | 0.0004 | weak |
| 1.232 | 1 | V1 (I p 74% and Ag d 18%) | C2 (I p 85%) | 0.0050, 0.5043, 0.0012 | 0.0016 | 0.1631 | 0.0004 | allowed |

The lowest transition, at Γ, goes from I p 68% and Ag d 20% to I p 84%. It is weak, with f = 0.024 along y. The lowest allowed one at the points listed lies 0.066 eV higher, at Γ.

#### The spectrum

These are rows of VASP's imaginary part, every 0.1 eV and then every 0.5, on the 5×1×1 mesh, from just under the gap, before any shift.

```
  frequency dependent IMAGINARY DIELECTRIC FUNCTION (independent particle, no local field effects) density-density
     E(ev)      X         Y         Z
    0.700000    0.000005    0.000035    0.000016
    0.800000    0.000487    0.003818    0.002092
    0.900000    0.009193    0.073105    0.055023
    1.000000    0.044147    0.312526    0.303415
    1.100000    0.096821    0.635424    0.394262
    1.200000    0.236813    2.171938    0.320490
    1.300000    0.482449    3.871054    0.340728
    1.400000    0.778286    8.421431    0.390799
    1.500000    2.173263   15.248932    0.322969
    1.600000    4.068439   19.969920    0.337551
    1.700000    3.561735   23.133758    0.343069
    1.800000    2.759952   17.620100    0.289764
    1.900000    2.910074   14.254429    0.313885
    2.000000    2.669715   11.666134    0.308571
    2.100000    2.590793   10.623358    0.316980
    2.200000    2.347899    8.070834    0.337175
    2.300000    2.372925    6.566693    0.326853
    2.400000    2.677948    6.180707    0.310670
    2.500000    2.843044    4.850070    0.293378
    2.600000    1.871526    3.889517    0.260444
    2.700000    1.212840    4.017148    0.220261
    2.800000    0.953002    4.086253    0.212180
    2.900000    0.844057    3.398625    0.216065
    3.000000    0.717667    2.346456    0.172107
    3.100000    0.544746    1.855795    0.127937
    3.200000    0.472680    1.789013    0.122608
    3.300000    0.466674    1.807488    0.171129
    3.400000    0.579070    1.686635    0.297463
    3.500000    0.745426    1.961977    0.473288
    3.600000    0.932496    2.076700    0.536241
    3.700000    1.142575    2.040301    0.678740
    3.800000    1.446976    2.108320    1.117189
    3.900000    1.868310    2.404251    1.578605
    4.000000    2.237102    3.019987    1.997859
    4.100000    2.546476    3.608695    2.245564
    4.200000    2.780718    3.885720    2.461110
    4.300000    2.884819    4.030184    2.781363
    4.400000    2.884398    3.818806    3.138978
    4.500000    3.112163    3.745312    3.709167
    4.600000    3.318792    3.910966    4.049996
    4.700000    3.675450    4.038292    4.212950
    4.800000    3.894935    3.983949    4.436518
    4.900000    3.933723    3.960965    4.676655
    5.000000    3.960300    4.001312    5.155702
    5.100000    4.032039    4.028434    5.152792
    5.200000    4.088259    3.828809    4.767011
    5.300000    4.210638    4.113818    4.672653
    5.400000    4.421034    4.708740    4.781237
    5.500000    4.502635    4.929577    4.865718
    5.600000    4.524630    4.998703    4.936136
    5.700000    4.945332    5.254875    5.194061
    5.800000    5.186610    5.314638    5.476426
    5.900000    5.452976    5.619031    5.805697
    6.000000    5.577060    6.241116    6.160875
    6.100000    5.632031    6.451685    6.263056
    6.200000    5.909526    6.628953    6.411643
    6.300000    6.279560    6.543387    6.722030
    6.400000    6.607257    6.328636    6.957078
    6.500000    6.924073    6.294064    6.812117
    6.600000    7.307816    6.095817    6.844236
    6.700000    7.194616    6.158125    6.860343
    6.800000    6.981099    6.198246    6.576293
    6.900000    6.822381    6.047353    6.373532
    7.000000    6.753141    5.843977    6.378522
    7.100000    6.871092    5.673402    6.442738
    7.200000    6.819641    5.363939    6.167345
    7.300000    6.365843    5.430053    5.906957
    7.400000    6.069493    5.622797    5.687236
    7.500000    6.232091    5.517877    5.531076
    7.600000    6.093581    5.293669    5.432724
    7.700000    5.574436    5.163175    5.302690
    7.800000    5.332006    5.028507    5.254024
    7.900000    5.320846    4.834121    5.145378
    8.000000    5.094078    4.603449    5.024134
    8.100000    4.939120    4.397319    4.840981
    8.200000    4.821116    4.409798    4.728461
    8.300000    4.582355    4.455200    4.516399
    8.400000    4.516162    4.223910    4.424328
    8.500000    4.519720    4.145880    4.476692
    8.600000    4.472575    4.145864    4.532924
    8.700000    4.435580    3.997074    4.318863
    8.800000    4.280768    3.946536    4.153700
    8.900000    4.115966    3.948429    4.257910
    9.000000    4.026428    3.699157    4.340135
    9.100000    3.995717    3.471756    4.215524
    9.200000    3.942889    3.353316    3.974678
    9.300000    3.626894    3.186212    3.850414
    9.400000    3.346581    3.197201    3.717371
    9.500000    3.402125    3.224631    3.645377
    9.600000    3.401081    3.103129    3.569749
    9.700000    3.191765    3.032131    3.386433
    9.800000    3.101233    2.906133    3.258690
    9.900000    3.124057    2.745046    3.204376
   10.000000    3.152417    2.703288    3.234362
   10.100000    3.019833    2.684423    3.222376
   10.200000    2.898042    2.673293    3.159166
   10.300000    2.870736    2.618129    3.023830
   10.400000    2.792871    2.475133    2.887870
   10.500000    2.633513    2.494701    2.830756
   10.600000    2.579352    2.474836    2.852420
   10.700000    2.573661    2.364106    2.887632
   10.800000    2.483870    2.327281    2.864628
   10.900000    2.395032    2.270536    2.796477
   11.000000    2.325530    2.195555    2.658232
   11.500000    1.841395    1.788922    2.066466
   12.000000    1.769292    1.452440    1.782448
   12.500000    1.490679    1.218419    1.553858
   13.000000    1.247390    1.013344    1.270072
   13.500000    0.996464    0.912109    1.080839
   14.000000    0.935373    0.801934    0.947011
   14.500000    0.791998    0.830677    0.831204
   15.000000    0.756154    0.676260    0.776189
   15.500000    0.674873    0.766251    0.709258
   16.000000    0.656731    0.581097    0.649440
   16.500000    0.593517    0.514779    0.561048
   17.000000    0.519820    0.481771    0.501442
   17.500000    0.477020    0.438745    0.468590
   18.000000    0.419536    0.393297    0.420659
   18.500000    0.371380    0.351222    0.370339
   19.000000    0.352532    0.326387    0.333445
   19.500000    0.323707    0.305623    0.315935
   20.000000    0.297587    0.289819    0.288919
   20.500000    0.278436    0.289005    0.290248
   21.000000    0.310335    0.287456    0.316156
   21.500000    0.424896    0.336515    0.441929
   22.000000    0.261939    0.348877    0.383190
```

Every transition under 30 eV was moved up by the 0.530 eV that brings the gap to HSE06's, with its dipole kept, and ε₁ was found again. That takes the mean static permittivity from 7.00 to 6.18, with principal values from 4.44 to 8.91.

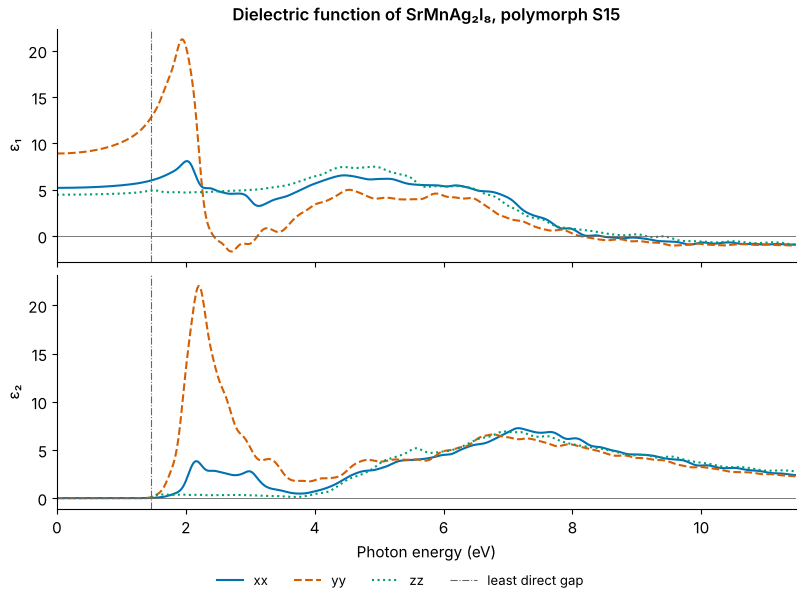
The real (top) and imaginary (bottom) diagonal parts of the dielectric tensor from independent transitions in r²SCAN+rVV10+U, moved up by 0.53 eV to HSE06's gap, smoothed by 0.05 eV.

The table gives the tensor that results, in the axes above, each value as a mean over 0.02 eV. The complex index is n + ik = √ε, the absorption coefficient is α = 4πk/λ, and the reflectance face on is |(√ε − 1)/(√ε + 1)|². In the table n, k and α are those of the mean of the tensor's diagonal, and R is the mean over its three principal polarisations.

| Energy (eV) | ε₁ xx | ε₁ yy | ε₁ zz | ε₁ xy | ε₁ xz | ε₁ yz | ε₂ xx | ε₂ yy | ε₂ zz | ε₂ xy | ε₂ xz | ε₂ yz | n | k | α (1/µm) | R (%) |
| --- | --- | --- | --- | --- | --- | --- | --- | --- | --- | --- | --- | --- | --- | --- | --- | --- |
| 0.0 | 5.19 | 8.90 | 4.45 | 0.02 | 0.00 | 0.23 | 0.00 | 0.00 | 0.00 | 0.00 | 0.00 | 0.00 | 2.486 | 0.000 | 0.00 | 17.6 |
| 0.5 | 5.25 | 9.15 | 4.48 | 0.02 | 0.00 | 0.25 | 0.00 | 0.00 | 0.00 | 0.00 | 0.00 | 0.00 | 2.508 | 0.000 | 0.00 | 17.8 |
| 0.6 | 5.28 | 9.27 | 4.49 | 0.02 | 0.00 | 0.26 | 0.00 | 0.00 | 0.00 | 0.00 | 0.00 | 0.00 | 2.519 | 0.000 | 0.00 | 18.0 |
| 0.7 | 5.31 | 9.41 | 4.51 | 0.02 | 0.00 | 0.26 | 0.00 | 0.00 | 0.00 | 0.00 | 0.00 | 0.00 | 2.532 | 0.000 | 0.00 | 18.1 |
| 0.8 | 5.35 | 9.60 | 4.53 | 0.02 | 0.00 | 0.28 | 0.00 | 0.00 | 0.00 | 0.00 | 0.00 | 0.00 | 2.548 | 0.000 | 0.00 | 18.3 |
| 0.9 | 5.40 | 9.82 | 4.55 | 0.03 | 0.00 | 0.29 | 0.00 | 0.00 | 0.00 | 0.00 | 0.00 | 0.00 | 2.567 | 0.000 | 0.00 | 18.5 |
| 1.0 | 5.46 | 10.09 | 4.58 | 0.03 | 0.00 | 0.31 | 0.00 | 0.00 | 0.00 | 0.00 | 0.00 | 0.00 | 2.590 | 0.000 | 0.00 | 18.8 |
| 1.1 | 5.53 | 10.43 | 4.61 | 0.02 | -0.01 | 0.33 | 0.00 | 0.00 | 0.00 | 0.00 | 0.00 | 0.00 | 2.619 | 0.000 | 0.00 | 19.1 |
| 1.2 | 5.62 | 10.85 | 4.66 | 0.02 | -0.01 | 0.37 | 0.00 | 0.00 | 0.00 | 0.00 | 0.00 | 0.00 | 2.654 | 0.000 | 0.00 | 19.5 |
| 1.3 | 5.73 | 11.40 | 4.72 | 0.02 | -0.01 | 0.42 | 0.00 | 0.00 | 0.00 | 0.00 | 0.00 | 0.00 | 2.699 | 0.000 | 0.00 | 20.0 |
| 1.4 | 5.87 | 12.16 | 4.84 | 0.01 | -0.03 | 0.52 | 0.00 | 0.00 | 0.00 | 0.00 | 0.00 | 0.00 | 2.761 | 0.000 | 0.00 | 20.7 |
| 1.5 | 6.06 | 13.16 | 4.96 | -0.02 | -0.04 | 0.62 | 0.03 | 0.23 | 0.21 | -0.02 | -0.04 | 0.20 | 2.839 | 0.028 | 0.42 | 21.5 |
| 1.6 | 6.28 | 14.48 | 4.81 | -0.02 | 0.01 | 0.50 | 0.08 | 0.51 | 0.41 | -0.07 | -0.06 | 0.35 | 2.920 | 0.057 | 0.93 | 22.2 |
| 1.7 | 6.58 | 16.45 | 4.71 | -0.04 | -0.02 | 0.47 | 0.18 | 1.60 | 0.34 | -0.15 | 0.00 | 0.33 | 3.043 | 0.116 | 2.00 | 23.2 |
| 1.8 | 6.92 | 18.01 | 4.74 | 0.11 | -0.02 | 0.47 | 0.41 | 3.27 | 0.32 | -0.34 | -0.10 | 0.45 | 3.152 | 0.212 | 3.86 | 24.2 |
| 1.9 | 7.39 | 21.22 | 4.73 | 0.42 | 0.07 | 0.38 | 0.65 | 6.29 | 0.38 | -0.25 | -0.07 | 0.52 | 3.353 | 0.364 | 7.00 | 25.9 |
| 2.0 | 8.24 | 20.96 | 4.66 | 0.55 | 0.06 | 0.28 | 1.60 | 13.71 | 0.35 | 0.06 | -0.03 | 0.52 | 3.445 | 0.758 | 15.36 | 27.9 |
| 2.1 | 7.65 | 17.20 | 4.73 | 0.31 | 0.06 | 0.35 | 3.68 | 18.57 | 0.32 | 0.26 | -0.04 | 0.56 | 3.336 | 1.127 | 24.00 | 29.0 |
| 2.2 | 5.57 | 9.59 | 4.71 | 0.40 | 0.12 | 0.19 | 3.88 | 23.33 | 0.36 | 0.07 | -0.04 | 0.76 | 2.996 | 1.534 | 34.20 | 29.2 |
| 2.3 | 5.09 | 1.72 | 4.71 | 0.66 | 0.14 | -0.02 | 2.84 | 18.94 | 0.30 | 0.45 | 0.06 | 0.74 | 2.464 | 1.494 | 34.82 | 27.9 |
| 2.4 | 5.19 | 0.32 | 4.78 | 0.28 | 0.08 | -0.23 | 2.86 | 15.06 | 0.30 | 1.04 | 0.11 | 0.65 | 2.280 | 1.332 | 32.40 | 27.1 |
| 2.5 | 4.80 | -0.61 | 4.80 | -0.49 | 0.03 | -0.24 | 2.75 | 12.39 | 0.31 | 0.89 | 0.13 | 0.43 | 2.116 | 1.217 | 30.85 | 26.3 |
| 2.6 | 4.65 | -0.96 | 4.84 | -0.60 | -0.03 | -0.23 | 2.63 | 10.99 | 0.31 | 0.34 | 0.15 | 0.40 | 2.036 | 1.140 | 30.05 | 25.8 |
| 2.7 | 4.52 | -1.92 | 4.87 | -0.47 | -0.14 | -0.27 | 2.39 | 8.87 | 0.33 | 0.11 | 0.12 | 0.29 | 1.882 | 1.027 | 28.11 | 25.4 |
| 2.8 | 4.58 | -1.12 | 4.89 | -0.34 | -0.18 | -0.22 | 2.38 | 6.86 | 0.33 | 0.10 | 0.01 | 0.16 | 1.873 | 0.851 | 24.15 | 23.6 |
| 2.9 | 4.57 | -0.76 | 4.92 | -0.43 | -0.11 | -0.06 | 2.55 | 6.46 | 0.32 | 0.03 | -0.08 | 0.11 | 1.894 | 0.821 | 24.12 | 23.1 |
| 3.0 | 3.91 | -0.96 | 4.96 | -0.29 | -0.07 | 0.02 | 2.94 | 5.25 | 0.30 | -0.13 | -0.06 | 0.23 | 1.803 | 0.785 | 23.87 | 22.6 |
| 3.1 | 3.15 | -0.18 | 5.01 | -0.21 | -0.09 | -0.03 | 2.15 | 4.01 | 0.27 | -0.04 | -0.09 | 0.30 | 1.743 | 0.615 | 19.31 | 18.7 |
| 3.2 | 3.32 | 0.82 | 5.08 | -0.21 | -0.05 | -0.06 | 1.37 | 3.91 | 0.23 | -0.07 | -0.13 | 0.32 | 1.824 | 0.503 | 16.32 | 16.3 |
| 3.3 | 3.71 | 0.83 | 5.19 | -0.25 | -0.03 | -0.11 | 1.00 | 4.13 | 0.21 | -0.02 | -0.14 | 0.35 | 1.864 | 0.477 | 15.96 | 16.8 |
| 3.4 | 3.99 | 0.41 | 5.29 | -0.33 | 0.01 | -0.21 | 0.89 | 3.72 | 0.22 | -0.19 | -0.18 | 0.34 | 1.849 | 0.436 | 15.02 | 17.2 |
| 3.5 | 4.14 | 0.47 | 5.37 | -0.11 | 0.10 | -0.28 | 0.77 | 2.68 | 0.19 | -0.35 | -0.16 | 0.23 | 1.853 | 0.327 | 11.61 | 15.6 |
| 3.6 | 4.37 | 1.23 | 5.52 | 0.03 | 0.12 | -0.21 | 0.57 | 1.93 | 0.14 | -0.20 | -0.09 | 0.12 | 1.938 | 0.227 | 8.30 | 13.3 |
| 3.7 | 4.69 | 2.00 | 5.73 | 0.01 | 0.12 | -0.14 | 0.48 | 1.76 | 0.12 | -0.17 | -0.06 | 0.13 | 2.044 | 0.193 | 7.22 | 13.2 |
| 3.8 | 5.02 | 2.48 | 5.97 | 0.05 | 0.10 | -0.11 | 0.46 | 1.82 | 0.15 | -0.14 | -0.04 | 0.15 | 2.128 | 0.190 | 7.32 | 14.1 |
| 3.9 | 5.37 | 2.87 | 6.23 | 0.09 | 0.08 | -0.12 | 0.53 | 1.71 | 0.25 | -0.12 | -0.04 | 0.18 | 2.204 | 0.188 | 7.45 | 14.9 |
| 4.0 | 5.64 | 3.44 | 6.44 | 0.14 | 0.07 | -0.17 | 0.70 | 1.83 | 0.42 | -0.02 | -0.04 | 0.17 | 2.285 | 0.216 | 8.74 | 16.0 |
| 4.1 | 5.90 | 3.58 | 6.58 | 0.04 | 0.09 | -0.17 | 0.86 | 2.09 | 0.54 | 0.03 | -0.10 | 0.09 | 2.327 | 0.250 | 10.37 | 16.8 |
| 4.2 | 6.14 | 3.83 | 6.92 | 0.06 | 0.17 | -0.07 | 1.08 | 2.04 | 0.60 | -0.01 | -0.09 | 0.06 | 2.387 | 0.260 | 11.07 | 17.5 |
| 4.3 | 6.36 | 4.16 | 7.27 | 0.07 | 0.20 | 0.00 | 1.36 | 2.11 | 0.99 | 0.06 | -0.01 | 0.12 | 2.454 | 0.303 | 13.20 | 18.5 |
| 4.4 | 6.53 | 4.63 | 7.44 | 0.02 | 0.17 | 0.01 | 1.72 | 2.27 | 1.42 | 0.11 | 0.05 | 0.21 | 2.516 | 0.359 | 16.00 | 19.5 |
| 4.5 | 6.54 | 5.01 | 7.43 | -0.07 | 0.14 | -0.04 | 2.14 | 2.83 | 1.90 | 0.13 | 0.04 | 0.28 | 2.555 | 0.448 | 20.45 | 20.6 |
| 4.6 | 6.45 | 4.93 | 7.32 | -0.13 | 0.16 | -0.11 | 2.47 | 3.46 | 2.17 | 0.03 | 0.05 | 0.29 | 2.552 | 0.529 | 24.67 | 21.2 |
| 4.7 | 6.29 | 4.64 | 7.35 | -0.06 | 0.16 | -0.10 | 2.72 | 3.79 | 2.37 | 0.01 | 0.06 | 0.29 | 2.537 | 0.584 | 27.80 | 21.4 |
| 4.8 | 6.12 | 4.35 | 7.42 | -0.16 | 0.17 | -0.18 | 2.86 | 4.00 | 2.67 | 0.03 | 0.13 | 0.42 | 2.522 | 0.630 | 30.65 | 21.7 |
| 4.9 | 6.09 | 4.03 | 7.49 | -0.10 | 0.07 | -0.39 | 2.87 | 3.92 | 3.03 | -0.13 | 0.15 | 0.36 | 2.509 | 0.652 | 32.39 | 21.7 |
| 5.0 | 6.17 | 4.03 | 7.44 | 0.02 | 0.10 | -0.46 | 3.05 | 3.76 | 3.57 | -0.06 | 0.04 | 0.15 | 2.520 | 0.686 | 34.77 | 21.9 |
| 5.1 | 6.16 | 4.15 | 7.10 | 0.04 | 0.17 | -0.30 | 3.24 | 3.84 | 3.97 | 0.03 | 0.13 | 0.04 | 2.518 | 0.731 | 37.80 | 22.2 |
| 5.2 | 6.17 | 4.08 | 6.86 | -0.08 | 0.12 | -0.27 | 3.55 | 4.00 | 4.14 | 0.13 | 0.15 | 0.12 | 2.511 | 0.776 | 40.92 | 22.5 |
| 5.3 | 5.94 | 3.94 | 6.69 | -0.19 | 0.18 | -0.29 | 3.86 | 4.01 | 4.38 | 0.04 | 0.19 | 0.06 | 2.489 | 0.820 | 44.05 | 22.6 |
| 5.4 | 5.70 | 3.93 | 6.54 | -0.21 | 0.09 | -0.16 | 3.93 | 3.98 | 4.59 | -0.01 | 0.36 | 0.05 | 2.470 | 0.843 | 46.14 | 22.6 |
| 5.5 | 5.57 | 3.96 | 6.32 | -0.28 | -0.14 | -0.15 | 3.95 | 3.98 | 5.04 | -0.12 | 0.29 | 0.26 | 2.461 | 0.878 | 48.95 | 22.8 |
| 5.6 | 5.52 | 3.94 | 5.60 | -0.15 | -0.13 | -0.39 | 4.01 | 4.04 | 5.24 | -0.30 | 0.10 | 0.34 | 2.421 | 0.915 | 51.95 | 22.8 |
| 5.7 | 5.48 | 4.02 | 5.25 | 0.02 | 0.01 | -0.55 | 4.06 | 3.85 | 4.81 | -0.27 | 0.09 | 0.21 | 2.388 | 0.888 | 51.30 | 22.2 |
| 5.8 | 5.48 | 4.46 | 5.33 | 0.10 | 0.02 | -0.61 | 4.18 | 3.98 | 4.68 | -0.18 | 0.19 | 0.06 | 2.423 | 0.884 | 51.94 | 22.5 |
| 5.9 | 5.48 | 4.64 | 5.39 | 0.04 | -0.02 | -0.65 | 4.33 | 4.53 | 4.73 | -0.10 | 0.23 | -0.11 | 2.453 | 0.923 | 55.17 | 23.3 |
| 6.0 | 5.35 | 4.31 | 5.33 | 0.10 | -0.09 | -0.50 | 4.52 | 4.94 | 4.86 | -0.16 | 0.33 | -0.31 | 2.440 | 0.978 | 59.47 | 23.8 |
| 6.1 | 5.35 | 4.18 | 5.35 | 0.11 | -0.33 | -0.36 | 4.49 | 4.94 | 4.90 | -0.01 | 0.27 | -0.23 | 2.434 | 0.982 | 60.70 | 23.8 |
| 6.2 | 5.50 | 4.16 | 5.38 | 0.02 | -0.34 | -0.47 | 4.80 | 5.17 | 5.13 | -0.06 | 0.03 | -0.26 | 2.462 | 1.022 | 64.25 | 24.5 |
| 6.3 | 5.34 | 4.00 | 5.36 | 0.09 | -0.24 | -0.40 | 5.12 | 5.32 | 5.37 | -0.03 | -0.05 | -0.50 | 2.459 | 1.071 | 68.41 | 25.0 |
| 6.4 | 5.20 | 4.11 | 5.25 | 0.01 | -0.16 | -0.12 | 5.38 | 5.47 | 5.71 | -0.01 | -0.06 | -0.61 | 2.470 | 1.118 | 72.51 | 25.7 |
| 6.5 | 4.94 | 4.02 | 5.05 | 0.03 | -0.19 | 0.19 | 5.56 | 6.08 | 6.05 | -0.06 | -0.04 | -0.48 | 2.468 | 1.194 | 78.67 | 26.7 |
| 6.6 | 4.82 | 3.48 | 4.64 | 0.06 | -0.10 | 0.31 | 5.61 | 6.43 | 6.27 | -0.02 | -0.13 | -0.13 | 2.427 | 1.257 | 84.11 | 27.3 |
| 6.7 | 4.81 | 3.07 | 4.44 | 0.01 | -0.04 | 0.10 | 5.82 | 6.54 | 6.34 | -0.02 | -0.03 | 0.13 | 2.405 | 1.296 | 87.98 | 27.7 |
| 6.8 | 4.70 | 2.51 | 4.26 | 0.05 | -0.13 | -0.13 | 6.16 | 6.64 | 6.62 | -0.05 | -0.03 | 0.14 | 2.381 | 1.359 | 93.69 | 28.6 |
| 6.9 | 4.45 | 2.16 | 3.77 | 0.06 | -0.10 | -0.31 | 6.51 | 6.38 | 6.94 | 0.01 | -0.12 | 0.02 | 2.336 | 1.414 | 98.91 | 29.1 |
| 7.0 | 4.15 | 1.93 | 3.23 | -0.02 | 0.01 | -0.27 | 6.82 | 6.34 | 6.87 | 0.01 | -0.10 | -0.15 | 2.287 | 1.459 | 103.52 | 29.5 |
| 7.1 | 3.68 | 1.67 | 2.96 | 0.03 | -0.02 | -0.27 | 7.23 | 6.15 | 6.82 | -0.02 | 0.01 | -0.18 | 2.242 | 1.501 | 108.05 | 30.0 |
| 7.2 | 2.93 | 1.67 | 2.54 | -0.03 | -0.07 | -0.23 | 7.26 | 6.10 | 6.89 | 0.02 | -0.05 | -0.28 | 2.183 | 1.546 | 112.80 | 30.3 |
| 7.3 | 2.49 | 1.36 | 2.10 | -0.09 | 0.00 | -0.16 | 7.03 | 6.22 | 6.64 | -0.09 | -0.05 | -0.30 | 2.110 | 1.572 | 116.29 | 30.6 |
| 7.4 | 2.19 | 1.04 | 1.93 | 0.06 | -0.05 | -0.11 | 6.86 | 6.09 | 6.40 | -0.19 | 0.01 | -0.33 | 2.049 | 1.574 | 118.09 | 30.5 |
| 7.5 | 2.01 | 0.80 | 1.89 | 0.16 | -0.11 | 0.00 | 6.75 | 5.89 | 6.34 | -0.04 | -0.06 | -0.37 | 2.011 | 1.573 | 119.60 | 30.4 |
| 7.6 | 1.80 | 0.65 | 1.58 | 0.07 | -0.04 | 0.15 | 6.84 | 5.73 | 6.48 | 0.00 | -0.15 | -0.26 | 1.979 | 1.604 | 123.58 | 31.0 |
| 7.7 | 1.29 | 0.52 | 1.14 | 0.12 | 0.06 | 0.05 | 6.88 | 5.45 | 6.27 | 0.04 | -0.09 | -0.07 | 1.905 | 1.627 | 126.95 | 31.3 |
| 7.8 | 0.79 | 0.71 | 0.94 | -0.03 | 0.03 | -0.15 | 6.50 | 5.36 | 5.96 | 0.11 | -0.03 | -0.21 | 1.845 | 1.610 | 127.26 | 30.9 |
| 7.9 | 0.81 | 0.60 | 0.86 | -0.08 | 0.02 | 0.06 | 6.08 | 5.59 | 5.74 | -0.06 | -0.07 | -0.39 | 1.818 | 1.597 | 127.86 | 30.7 |
| 8.0 | 0.80 | 0.24 | 0.77 | 0.04 | 0.08 | 0.18 | 6.21 | 5.58 | 5.59 | -0.09 | -0.04 | -0.21 | 1.793 | 1.615 | 130.98 | 31.1 |
| 8.1 | 0.33 | 0.00 | 0.71 | 0.08 | 0.04 | 0.10 | 6.19 | 5.37 | 5.46 | -0.03 | 0.01 | -0.16 | 1.736 | 1.633 | 134.09 | 31.6 |
| 8.2 | -0.03 | -0.12 | 0.60 | 0.09 | 0.04 | 0.18 | 5.75 | 5.20 | 5.36 | 0.04 | 0.00 | -0.21 | 1.671 | 1.626 | 135.15 | 31.7 |
| 8.3 | 0.05 | -0.23 | 0.54 | -0.02 | 0.04 | 0.23 | 5.36 | 5.05 | 5.26 | 0.11 | 0.04 | -0.06 | 1.635 | 1.598 | 134.45 | 31.2 |
| 8.4 | 0.07 | -0.38 | 0.40 | -0.12 | 0.01 | 0.12 | 5.33 | 4.90 | 5.18 | -0.02 | 0.05 | 0.00 | 1.607 | 1.598 | 136.08 | 31.4 |
| 8.5 | -0.12 | -0.46 | 0.28 | -0.04 | -0.02 | 0.11 | 5.18 | 4.69 | 5.06 | -0.13 | 0.07 | -0.03 | 1.561 | 1.593 | 137.27 | 31.5 |
| 8.6 | -0.15 | -0.47 | 0.16 | 0.07 | -0.12 | 0.11 | 4.97 | 4.45 | 4.90 | -0.13 | 0.05 | 0.00 | 1.520 | 1.569 | 136.75 | 31.1 |
| 8.7 | -0.22 | -0.34 | 0.11 | 0.10 | -0.12 | 0.09 | 4.86 | 4.37 | 4.77 | -0.05 | -0.10 | 0.07 | 1.504 | 1.552 | 136.84 | 30.7 |
| 8.8 | -0.27 | -0.40 | 0.04 | 0.08 | -0.01 | -0.05 | 4.63 | 4.46 | 4.57 | -0.04 | -0.14 | 0.09 | 1.474 | 1.544 | 137.70 | 30.7 |
| 8.9 | -0.16 | -0.61 | 0.13 | 0.12 | 0.07 | -0.11 | 4.53 | 4.31 | 4.43 | -0.02 | -0.11 | -0.04 | 1.452 | 1.524 | 137.47 | 30.4 |
| 9.0 | -0.19 | -0.55 | 0.19 | 0.10 | 0.10 | -0.06 | 4.53 | 4.13 | 4.45 | 0.04 | -0.06 | -0.13 | 1.447 | 1.510 | 137.74 | 30.1 |
| 9.1 | -0.28 | -0.60 | 0.08 | 0.09 | 0.12 | 0.05 | 4.49 | 4.17 | 4.54 | 0.04 | -0.01 | -0.13 | 1.439 | 1.529 | 141.04 | 30.7 |
| 9.2 | -0.38 | -0.72 | -0.15 | 0.06 | 0.11 | 0.06 | 4.45 | 4.04 | 4.40 | 0.08 | 0.06 | -0.05 | 1.397 | 1.538 | 143.38 | 31.2 |
| 9.3 | -0.54 | -0.72 | -0.12 | 0.03 | 0.04 | 0.00 | 4.34 | 3.94 | 4.18 | 0.05 | 0.10 | -0.02 | 1.363 | 1.523 | 143.57 | 31.1 |
| 9.4 | -0.58 | -0.80 | 0.00 | 0.02 | 0.00 | -0.05 | 4.14 | 3.96 | 4.20 | 0.06 | 0.07 | -0.09 | 1.354 | 1.514 | 144.28 | 31.0 |
| 9.5 | -0.60 | -1.03 | -0.15 | 0.01 | -0.03 | 0.02 | 4.07 | 3.80 | 4.34 | 0.03 | 0.07 | -0.17 | 1.327 | 1.534 | 147.66 | 31.9 |
| 9.6 | -0.62 | -1.04 | -0.40 | 0.02 | -0.05 | 0.09 | 4.00 | 3.53 | 4.27 | 0.05 | 0.01 | -0.13 | 1.285 | 1.530 | 148.84 | 32.2 |
| 9.7 | -0.77 | -1.00 | -0.57 | -0.01 | -0.01 | 0.09 | 3.97 | 3.39 | 4.04 | 0.03 | -0.02 | -0.09 | 1.245 | 1.526 | 150.07 | 32.6 |
| 9.8 | -0.96 | -0.96 | -0.55 | 0.02 | 0.03 | 0.09 | 3.74 | 3.22 | 3.87 | 0.01 | 0.01 | -0.08 | 1.199 | 1.505 | 149.44 | 32.6 |
| 9.9 | -0.88 | -0.83 | -0.59 | 0.03 | 0.03 | 0.12 | 3.40 | 3.18 | 3.76 | 0.05 | 0.05 | -0.08 | 1.176 | 1.466 | 147.06 | 31.7 |
| 10.0 | -0.69 | -0.86 | -0.59 | -0.03 | -0.03 | 0.12 | 3.37 | 3.24 | 3.67 | 0.06 | 0.08 | 0.00 | 1.180 | 1.451 | 147.05 | 31.2 |
| 10.1 | -0.75 | -0.96 | -0.65 | -0.04 | -0.08 | 0.05 | 3.43 | 3.14 | 3.60 | 0.00 | 0.02 | -0.05 | 1.161 | 1.462 | 149.61 | 31.9 |
| 10.2 | -0.86 | -0.97 | -0.72 | 0.01 | -0.04 | 0.12 | 3.26 | 3.05 | 3.44 | -0.01 | -0.03 | -0.05 | 1.120 | 1.451 | 150.02 | 32.2 |
| 10.3 | -0.77 | -1.03 | -0.68 | 0.01 | -0.01 | 0.11 | 3.11 | 2.95 | 3.29 | 0.04 | -0.02 | 0.00 | 1.095 | 1.423 | 148.60 | 31.8 |
| 10.4 | -0.69 | -1.02 | -0.61 | -0.03 | 0.00 | 0.08 | 3.10 | 2.79 | 3.21 | 0.02 | -0.01 | 0.02 | 1.085 | 1.397 | 147.27 | 31.3 |
| 10.5 | -0.73 | -0.93 | -0.55 | -0.02 | 0.02 | 0.07 | 3.15 | 2.70 | 3.22 | -0.01 | 0.00 | -0.01 | 1.090 | 1.387 | 147.66 | 30.9 |
| 10.6 | -0.87 | -0.89 | -0.62 | -0.01 | 0.02 | 0.10 | 3.08 | 2.69 | 3.25 | -0.01 | 0.04 | -0.02 | 1.076 | 1.397 | 150.10 | 31.4 |
| 10.7 | -0.88 | -0.90 | -0.72 | 0.01 | -0.06 | 0.12 | 2.92 | 2.68 | 3.18 | -0.02 | 0.04 | 0.02 | 1.051 | 1.392 | 150.98 | 31.7 |
| 10.8 | -0.85 | -0.96 | -0.79 | 0.04 | -0.03 | 0.10 | 2.87 | 2.65 | 3.06 | 0.01 | -0.05 | 0.06 | 1.030 | 1.388 | 151.91 | 32.0 |
| 10.9 | -0.91 | -0.99 | -0.78 | 0.01 | 0.04 | 0.06 | 2.83 | 2.51 | 2.92 | 0.04 | -0.02 | 0.08 | 1.001 | 1.376 | 152.01 | 32.2 |
| 11.0 | -0.96 | -0.89 | -0.72 | -0.02 | 0.04 | 0.02 | 2.69 | 2.47 | 2.84 | 0.02 | 0.06 | 0.06 | 0.986 | 1.352 | 150.76 | 31.8 |
| 11.1 | -0.89 | -0.96 | -0.68 | -0.01 | -0.06 | 0.01 | 2.58 | 2.51 | 2.84 | -0.02 | 0.08 | 0.03 | 0.983 | 1.345 | 151.36 | 31.6 |
| 11.2 | -0.87 | -1.01 | -0.70 | 0.03 | -0.08 | 0.01 | 2.58 | 2.38 | 2.88 | -0.01 | -0.01 | 0.02 | 0.972 | 1.343 | 152.51 | 31.9 |
| 11.3 | -0.93 | -0.99 | -0.81 | 0.04 | -0.03 | 0.03 | 2.52 | 2.34 | 2.88 | 0.02 | -0.04 | 0.00 | 0.955 | 1.351 | 154.69 | 32.5 |
| 11.4 | -0.94 | -1.03 | -0.92 | 0.01 | 0.00 | 0.06 | 2.42 | 2.29 | 2.81 | 0.06 | -0.02 | 0.02 | 0.928 | 1.351 | 156.12 | 33.2 |
| 11.5 | -0.93 | -1.07 | -1.04 | -0.03 | 0.01 | 0.06 | 2.34 | 2.21 | 2.71 | 0.03 | 0.00 | 0.07 | 0.898 | 1.348 | 157.15 | 33.8 |
| 12.0 | -0.95 | -0.99 | -0.99 | 0.01 | -0.04 | 0.01 | 1.88 | 1.80 | 2.09 | -0.02 | -0.03 | 0.00 | 0.768 | 1.253 | 152.34 | 34.6 |
| 12.5 | -0.78 | -0.94 | -0.88 | 0.03 | 0.03 | -0.03 | 1.79 | 1.48 | 1.80 | 0.00 | -0.03 | 0.00 | 0.719 | 1.176 | 148.97 | 33.9 |
| 13.0 | -0.76 | -0.81 | -0.80 | -0.03 | -0.04 | 0.03 | 1.50 | 1.24 | 1.57 | 0.04 | -0.01 | -0.02 | 0.653 | 1.102 | 145.17 | 34.0 |
| 13.5 | -0.71 | -0.68 | -0.76 | 0.00 | -0.02 | 0.02 | 1.27 | 1.04 | 1.29 | -0.01 | 0.00 | 0.04 | 0.582 | 1.029 | 140.75 | 34.8 |
| 14.0 | -0.54 | -0.49 | -0.61 | -0.01 | 0.00 | 0.01 | 1.00 | 0.92 | 1.10 | -0.01 | -0.02 | 0.01 | 0.548 | 0.919 | 130.44 | 32.4 |
| 14.5 | -0.43 | -0.37 | -0.44 | 0.01 | 0.01 | 0.00 | 0.95 | 0.81 | 0.95 | 0.01 | -0.01 | -0.01 | 0.538 | 0.839 | 123.37 | 29.9 |
| 15.0 | -0.29 | -0.10 | -0.36 | 0.01 | -0.01 | 0.00 | 0.79 | 0.78 | 0.85 | -0.01 | 0.00 | 0.01 | 0.545 | 0.740 | 112.57 | 25.7 |
| 15.5 | -0.24 | -0.19 | -0.26 | 0.00 | -0.01 | 0.02 | 0.77 | 0.66 | 0.78 | 0.00 | 0.00 | -0.02 | 0.522 | 0.708 | 111.21 | 25.9 |
| 16.0 | -0.15 | -0.08 | -0.19 | 0.00 | 0.01 | 0.00 | 0.68 | 0.75 | 0.71 | 0.00 | -0.01 | 0.02 | 0.541 | 0.660 | 107.05 | 23.1 |
| 16.5 | -0.09 | -0.13 | -0.10 | 0.00 | 0.01 | 0.00 | 0.66 | 0.58 | 0.65 | 0.02 | 0.00 | 0.00 | 0.517 | 0.611 | 102.21 | 22.8 |
| 17.0 | -0.05 | -0.03 | -0.07 | 0.00 | -0.01 | 0.01 | 0.60 | 0.51 | 0.57 | 0.00 | -0.01 | 0.00 | 0.506 | 0.555 | 95.56 | 21.4 |
| 17.5 | 0.00 | 0.01 | -0.02 | 0.00 | 0.01 | 0.00 | 0.53 | 0.49 | 0.51 | 0.01 | 0.00 | 0.02 | 0.504 | 0.504 | 89.41 | 19.9 |
| 18.0 | 0.07 | 0.07 | 0.06 | 0.00 | 0.00 | 0.00 | 0.48 | 0.44 | 0.47 | 0.00 | -0.01 | 0.00 | 0.517 | 0.448 | 81.66 | 17.3 |
| 18.5 | 0.12 | 0.12 | 0.12 | 0.00 | 0.00 | 0.00 | 0.42 | 0.40 | 0.42 | 0.00 | 0.00 | 0.00 | 0.524 | 0.395 | 74.13 | 15.5 |
| 19.0 | 0.18 | 0.18 | 0.18 | 0.00 | 0.00 | 0.01 | 0.37 | 0.35 | 0.37 | 0.00 | 0.00 | 0.01 | 0.543 | 0.336 | 64.79 | 12.9 |
| 19.5 | 0.24 | 0.25 | 0.23 | 0.01 | 0.00 | 0.00 | 0.35 | 0.33 | 0.34 | 0.01 | 0.00 | 0.00 | 0.572 | 0.297 | 58.63 | 10.6 |
| 20.0 | 0.28 | 0.30 | 0.28 | 0.00 | 0.00 | 0.00 | 0.32 | 0.31 | 0.32 | 0.01 | 0.00 | 0.00 | 0.600 | 0.264 | 53.54 | 8.7 |
| 20.5 | 0.34 | 0.37 | 0.36 | 0.00 | 0.00 | 0.00 | 0.30 | 0.29 | 0.29 | 0.01 | 0.00 | 0.00 | 0.639 | 0.229 | 47.61 | 6.7 |
| 21.0 | 0.42 | 0.42 | 0.43 | -0.01 | 0.00 | -0.01 | 0.28 | 0.29 | 0.29 | 0.00 | 0.00 | 0.00 | 0.684 | 0.209 | 44.51 | 5.0 |
| 21.5 | 0.51 | 0.49 | 0.52 | 0.00 | 0.00 | 0.00 | 0.31 | 0.29 | 0.31 | 0.01 | 0.01 | 0.00 | 0.742 | 0.204 | 44.39 | 3.5 |
| 22.0 | 0.39 | 0.53 | 0.45 | 0.00 | 0.00 | -0.02 | 0.45 | 0.34 | 0.47 | 0.00 | 0.00 | 0.00 | 0.735 | 0.285 | 63.63 | 5.0 |
| 22.5 | 0.56 | 0.72 | 0.70 | 0.01 | 0.00 | -0.02 | 0.26 | 0.33 | 0.35 | 0.00 | 0.00 | 0.00 | 0.835 | 0.187 | 42.67 | 1.9 |

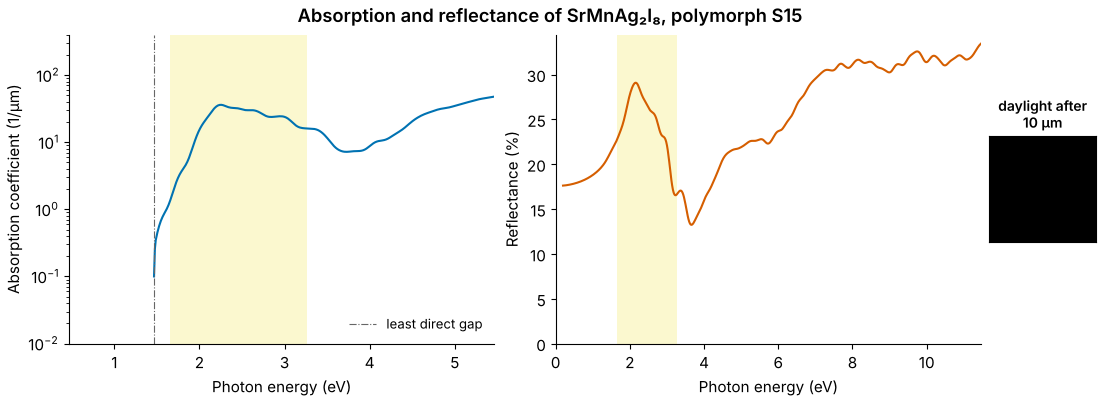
The absorption coefficient of the mean permittivity (left), and the reflectance face on as a mean over polarisations, smoothed by 0.05 eV (middle), moved up by 0.53 eV to HSE06's gap. Yellow marks the visible range. The square is the colour of daylight after 10 µm of the crystal, with no loss to reflection.

Daylight that has passed 10 µm of the crystal has the CIELAB coordinates L* 0, a* 0, b* 0, which is black. With no shift it has L* 0, a* 0, b* 0, which is black. Daylight and the eye are the CIE's standards, D65 and the observer of 1931.

These are the most prominent peaks of the mean ε₂ between bands below 11 eV, after smoothing by 0.1 eV. The shares are those of the transitions within 0.25 eV of each, by the shells on which they start and end.

| Energy (eV) | ε₂ | Largest shares |
| --- | --- | --- |
| 2.20 | 7.91 | I p → I p 64% and Ag d → I p 18% |
| 7.14 | 6.71 | I p → Sr d 29%, I p → I d 11% and I p → I p 11% |

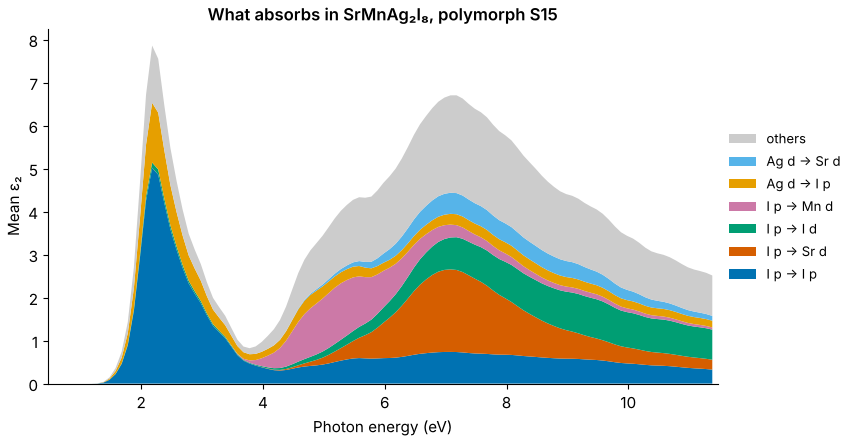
The mean ε₂, moved up by 0.53 eV to HSE06's gap, smoothed by 0.1 eV and split by the shells on which its transitions start and end. The shares are those at the coarser mesh's points, by the states' weights in the atoms' spheres.

#### Energy loss and films

A fast electron loses energy in proportion to −Im(1/ε), which peaks at a plasmon, where ε₁ passes through zero. A peak at which ε₁ stays far from zero comes from transitions between bands, and the main plasmon can lie above the range shown. Local fields, which are left out, move such peaks, and transitions above 30 eV count here only by their static part.

A free-standing film of thickness d passes the share |(1 − r²) e^(iδ) / (1 − r² e^(2iδ))|² of the light, with r = (√ε − 1)/(√ε + 1) and δ = 2π √ε d/λ. The table gives it in %, for the mean permittivity.

| Wavelength (nm) | 50 nm | 200 nm | 1000 nm |
| --- | --- | --- | --- |
| 193 | 1.6 | 0.0 | 0.0 |
| 248 | 12.4 | 0.1 | 0.0 |
| 355 | 42.1 | 7.8 | 0.0 |
| 405 | 27.9 | 1.2 | 0.0 |
| 486 | 15.8 | 0.2 | 0.0 |
| 589 | 12.6 | 0.4 | 0.0 |
| 656 | 24.9 | 16.2 | 0.1 |
| 1064 | 61.3 | 99.9 | 98.4 |
| 1550 | 77.9 | 52.6 | 58.3 |
| 2500 | 90.3 | 49.8 | 100.0 |

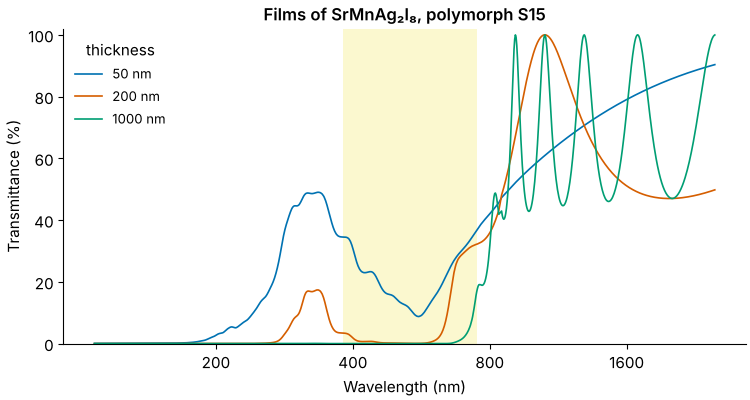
The transmittance of free-standing films of fine grains, with their interference fringes, moved up by 0.53 eV to HSE06's gap. Yellow marks the visible range.

#### Refractive index

Under the gap the principal indices are the roots of the tensor's eigenvalues, and the birefringence is the greatest less the least. The lattice's part, which lowers the index in the infrared, is left out.

| Wavelength (nm) | Least | Middle | Greatest | Mean | Birefringence |
| --- | --- | --- | --- | --- | --- |
| 1064 | 2.149 | 2.364 | 3.273 | 2.595 | 1.124 |
| 1550 | 2.124 | 2.314 | 3.100 | 2.513 | 0.976 |
| 2500 | 2.113 | 2.291 | 3.026 | 2.477 | 0.913 |
| 5000 | 2.108 | 2.281 | 2.995 | 2.461 | 0.886 |

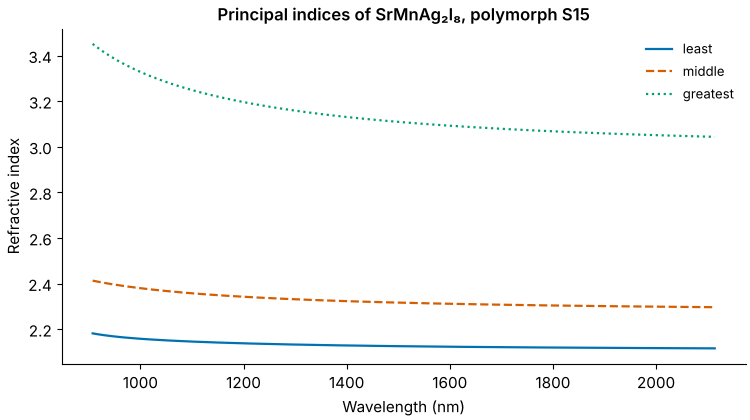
The three principal refractive indices where the crystal doesn't absorb by direct transitions, moved up by 0.53 eV to HSE06's gap. The lattice's part is left out.

Up to 1.10 eV the mean permittivity fits Sellmeier's form n² = 4.0170 + 2.1620 λ²/(λ² − 0.30328), with λ in µm, and misses by 2.7e-04 as a root mean square. From it come the group index, n − λ dn/dλ, and the dispersion of the group velocity, λ³/(2πc²) d²n/dλ². The lattice's part, which turns the dispersion negative in the infrared, is left out.

| Wavelength (nm) | Index | Group index | Dispersion (fs²/mm) |
| --- | --- | --- | --- |
| 1550 | 2.548 | 2.688 | 1357 |
| 2500 | 2.508 | 2.554 | 652 |

#### As a solar absorber

A film of thickness d with a mirror behind it absorbs the share 1 − exp(−2αd) of each energy in the standard spectrum AM1.5G (ASTM G173, 1000 W/m²), which gives its short-circuit current J. Its dark current is taken as the emission of a perfect absorber with its gap of 1.4663 eV, without spin–orbit coupling, at 300 K: J₀ = 2πq (kT)³ (x² + 2x + 2) exp(−x)/(h³c²) = 2.12e-19 mA/cm², with q the electron's charge and x the gap over kT. So a weak edge lowers the current, and isn't allowed to raise the open-circuit voltage, V = kT ln(J/J₀ + 1)/q. The efficiency is the greatest power on the diode's curve, J × V × the fill factor, over the sunlight's. All the sunlight above the gap would give 30.2 mA/cm² and 32.5%, which is Shockley and Queisser's limit. Defects, reflection and transport are left out.

| Thickness (nm) | J (mA/cm²) | Share of the light above the gap (%) | V (V) | Fill factor | Efficiency (%) |
| --- | --- | --- | --- | --- | --- |
| 50 | 17.27 | 57 | 1.185 | 0.897 | 18.3 |
| 100 | 20.62 | 68 | 1.190 | 0.897 | 22.0 |
| 200 | 23.36 | 77 | 1.193 | 0.897 | 25.0 |
| 500 | 26.51 | 88 | 1.196 | 0.897 | 28.4 |
| 1000 | 28.35 | 94 | 1.198 | 0.897 | 30.5 |
| 2000 | 29.53 | 98 | 1.199 | 0.898 | 31.8 |
| 5000 | 30.11 | 100 | 1.200 | 0.898 | 32.4 |

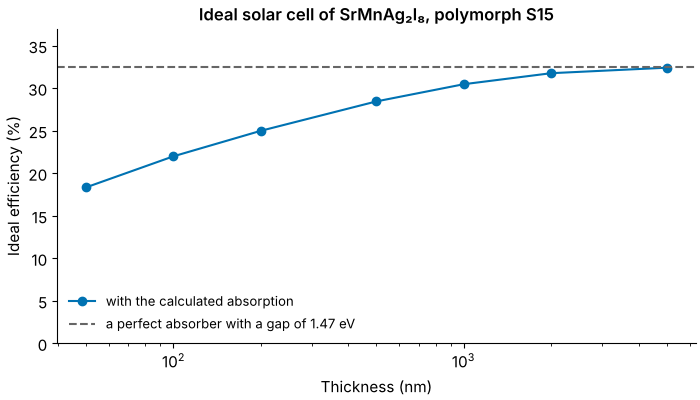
An ideal solar cell's efficiency against the film's thickness, with two passes of the light and a perfect absorber's dark current.

#### Error bars

Each value was found again from the coarser mesh's spectrum, and with the gap raised by its own error bar. Its error bar is the root of the sum of the two changes' squares. That covers the sampling of the Brillouin zone alone, and not along a₂ and a₃, where both meshes have the same count. The last column has each value with r²SCAN+rVV10+U's own gap, and so shows how much it hangs on the functional. Neither covers excitons, local fields or the lattice's motion.

|  | Finer mesh | Coarser mesh | Gap raised by its error bar | ± | With no shift |
| --- | --- | --- | --- | --- | --- |
| Mean electronic permittivity after the shift | 6.179 | 6.174 | 6.176 | 0.006 | 7.004 |
| Least principal permittivity | 4.439 | 4.439 | 4.438 | 0.001 | 4.748 |
| Greatest principal permittivity | 8.909 | 8.917 | 8.904 | 0.010 | 10.554 |
| Mean index at 1064 nm | 2.5955 | 2.5934 | 2.5946 | 0.0023 | – |
| Birefringence at 1064 nm without local fields | 1.1241 | 1.1254 | 1.1227 | 0.0019 | – |
| Energy at which absorption first reaches 1 per µm (eV) | 1.613 | 1.628 | 1.615 | 0.015 | 1.139 |
| Absorption 0.5 eV above the least direct gap (1/µm) | 12.27 | 12.16 | 12.28 | 0.11 | 8.84 |
| Absorption 1 eV above the least direct gap (1/µm) | 31.68 | 32.14 | 31.71 | 0.46 | 24.35 |
| Ideal solar efficiency of a 500 nm film (%) | 28.45 | 27.96 | 28.44 | 0.48 | 26.64 |
| Ideal solar efficiency of a 2 µm film (%) | 31.76 | 31.37 | 31.76 | 0.40 | 29.71 |
| Solar limit of a perfect absorber with the same gap (%) | 32.52 | 32.52 | 32.49 | 0.03 | 30.83 |
| Reflectance at 589 nm (%) | 29.00 | 28.35 | 28.99 | 0.65 | 25.76 |

The error bar of HSE06's gaps is the 0.0020 eV between its two meshes, and covers the mesh alone.

#### Limits

The shift rests on HSE06. Another hybrid can give another gap, which the error bars don't cover.

Local fields differ between the axes, so they can change the birefringence by far more than its error bar here. A self-consistent response to a field includes them, and this spectrum doesn't.

Gaussians at a few k-points give the absorption just above the edge as separate bumps, and what they spill under the least direct gap is cut from ε₂ but kept in ε₁. So the onset and any thin film's efficiency are rough.

Transitions within an open shell (d–d or f–f), which are weak but can set a crystal's colour, aren't described by independent electrons. Nor are the multiplets and the pull of a hole left in such a shell, so an edge that starts on one is rough.





Further known sources of error: the limited number of empty bands.
